# Simulated properties of CrGaPRu3O9, polymorph F2 (part 2 of 4)

The nominal charges in CrGaPRu3O9 are Cr +3, Ga +3, P +3, Ru +3 and O -2. A structure search gave the polymorphs and their orderings their names. “The learned potential” is the interatomic potential of that search. Our DFT code, like VASP, is a plane-wave DFT code. These logs supplement a report on the compound, whose other calculations supply the inputs that aren't derived here.

F2-1, one ordering of polymorph F2, as relaxed in r²SCAN+rVV10 with no U, in fractional coordinates:
P1; a 8.575, b 8.942, c 9.124, α 92.6, β 100.2, γ 110.9
Cr 0.064 0.260 0.781
Cr 0.062 0.756 0.289
Cr 0.018 0.634 0.646
Cr 0.352 0.648 0.526
Ga 0.055 0.007 0.507
Ga 0.986 0.140 0.121
Ga 0.370 0.159 0.032
Ga 0.057 0.518 0.998
P 0.374 0.945 0.750
P 0.952 0.388 0.355
P 0.376 0.441 0.241
P 0.946 0.891 0.860
Ru 0.651 0.279 0.565
Ru 0.394 0.035 0.417
Ru 0.690 0.512 0.087
Ru 0.692 0.261 0.844
Ru 0.653 0.541 0.792
Ru 0.394 0.287 0.669
Ru 0.648 0.778 0.066
Ru 0.395 0.538 0.913
Ru 0.683 0.007 0.589
Ru 0.687 0.757 0.347
Ru 0.651 0.037 0.299
Ru 0.393 0.786 0.170
O 0.827 0.494 0.931
O 0.833 0.234 0.693
O 0.759 0.795 0.872
O 0.314 0.038 0.621
O 0.287 0.769 0.680
O 0.304 0.289 0.870
O 0.069 0.496 0.499
O 0.938 0.504 0.236
O 0.980 0.283 0.978
O 0.598 0.278 0.026
O 0.776 0.519 0.625
O 0.570 0.008 0.773
O 0.434 0.271 0.458
O 0.423 0.526 0.692
O 0.315 0.988 0.884
O 0.136 0.990 0.329
O 0.137 0.221 0.598
O 0.023 0.268 0.300
O 0.825 0.988 0.436
O 0.834 0.738 0.196
O 0.770 0.291 0.378
O 0.313 0.537 0.115
O 0.291 0.265 0.171
O 0.301 0.784 0.372
O 0.052 0.995 0.010
O 0.945 0.009 0.741
O 0.981 0.771 0.491
O 0.585 0.772 0.525
O 0.758 0.018 0.121
O 0.573 0.507 0.267
O 0.433 0.774 0.958
O 0.423 0.026 0.195
O 0.322 0.483 0.378
O 0.127 0.499 0.814
O 0.137 0.723 0.101
O 0.019 0.771 0.812
Cr has 5 or 6 O at 1.87–2.27 Å (uncounted ones from 2.28); Ga has 4 or 5 O at 1.85–2.21 Å; P has 4 O at 1.48–1.59 Å; Ru has 4 or 5 O at 1.91–2.34 Å (uncounted ones from 2.41); Ru–Ru contacts of 2.53–2.70 Å.
By those neighbours, the Cr polyhedra share corners with one another and form isolated groups; the Ga polyhedra share corners with one another and form isolated groups; no two P share an anion; the Ru polyhedra share corners and edges with one another and form chains. All the bonds between cations and anions together form a three-dimensional network.

A calculation below may use another cell or other axes, or relax the structure again.

## Thermal expansion and heat capacity of polymorph F2

The phonons here are calculated in the learned interatomic potential that was used for the structure search.

A harmonic crystal doesn't expand. A real one does because its frequencies change with strain, so that straining it can lower the phonons' free energy at the cost of some elastic energy. Two routes are taken. The first expands to first order about the static structure, which gives every direction. The second finds the least of the free energy over several volumes, which also gives the bulk modulus against temperature, but it keeps the static shape of the cell at each volume. Neither includes the change of frequency that the phonons' own amplitudes bring.

Polymorph F2 is an ensemble of orderings, and the values are those of ordering F2-1 (P1, 60 atoms) alone. It stands for 97% of the weight at 300 K, which is its own and that of any other orderings that weren't calculated and are assigned to it. It is periodic, so disorder among the sites isn't included.

### Polymorph F2

The ordering (P1, 60 atoms) was taken from DFT and relaxed again in the learned potential, since phonons need a structure at rest in the forces that are used. Its volume went from 10.643 to 10.620 Å³ per atom, a change of −0.2%, and the furthest that an atom moved within the cell was 0.099 Å. The conventional cell is then a = 8.570, b = 8.947 and c = 9.097 Å, with α = 93.0°, β = 100.1° and γ = 110.8°.

The force constants come from moving each of the 60 atoms of the primitive cell by ±0.02 Å along three axes, in a supercell of 3540 atoms whose shortest repeat is 34.7 Å. On a mesh of 6×6×6 wave vectors, which avoids Γ, the frequencies reach 37.48 THz and average 13.20 THz. The lowest is 0.47 THz, so none is imaginary.

The mesh's modes are spread as follows, per atom of the crystal. Each mode is divided among the elements by their shares of its kinetic energy.

| Frequency (THz) | All | O | P | Cr | Ga | Ru |
| --- | --- | --- | --- | --- | --- | --- |
| 0.00 to 1.25 | 0.0054 | 0.0013 | 0.0003 | 0.0004 | 0.0007 | 0.0027 |
| 1.25 to 2.50 | 0.0517 | 0.0117 | 0.0020 | 0.0030 | 0.0102 | 0.0247 |
| 2.50 to 3.75 | 0.1330 | 0.0297 | 0.0047 | 0.0072 | 0.0332 | 0.0581 |
| 3.75 to 5.00 | 0.1870 | 0.0425 | 0.0080 | 0.0119 | 0.0346 | 0.0899 |
| 5.00 to 6.25 | 0.2540 | 0.0733 | 0.0120 | 0.0202 | 0.0359 | 0.1127 |
| 6.25 to 7.50 | 0.2248 | 0.0680 | 0.0092 | 0.0336 | 0.0306 | 0.0834 |
| 7.50 to 8.75 | 0.2052 | 0.0774 | 0.0104 | 0.0323 | 0.0153 | 0.0699 |
| 8.75 to 10.00 | 0.1739 | 0.0783 | 0.0079 | 0.0252 | 0.0100 | 0.0524 |
| 10.00 to 11.25 | 0.1648 | 0.0877 | 0.0110 | 0.0232 | 0.0056 | 0.0373 |
| 11.25 to 12.49 | 0.0823 | 0.0588 | 0.0017 | 0.0091 | 0.0020 | 0.0106 |
| 12.49 to 13.74 | 0.1452 | 0.1202 | 0.0046 | 0.0069 | 0.0042 | 0.0092 |
| 13.74 to 14.99 | 0.2131 | 0.1841 | 0.0051 | 0.0084 | 0.0043 | 0.0112 |
| 14.99 to 16.24 | 0.2559 | 0.2259 | 0.0069 | 0.0061 | 0.0028 | 0.0142 |
| 16.24 to 17.49 | 0.2035 | 0.1728 | 0.0134 | 0.0045 | 0.0027 | 0.0102 |
| 17.49 to 18.74 | 0.1449 | 0.1211 | 0.0135 | 0.0031 | 0.0017 | 0.0056 |
| 18.74 to 19.99 | 0.1384 | 0.1170 | 0.0119 | 0.0031 | 0.0039 | 0.0025 |
| 19.99 to 21.24 | 0.0483 | 0.0438 | 0.0011 | 0.0006 | 0.0010 | 0.0020 |
| 21.24 to 22.49 | 0.0350 | 0.0320 | 0.0003 | 0.0001 | 0.0006 | 0.0021 |
| 22.49 to 23.74 | 0.0667 | 0.0645 | 0.0002 | 0.0006 | 0.0004 | 0.0010 |
| 26.24 to 27.49 | 0.0333 | 0.0248 | 0.0085 | 0.0000 | 0.0000 | 0.0000 |
| 27.49 to 28.74 | 0.0167 | 0.0120 | 0.0046 | 0.0000 | 0.0000 | 0.0000 |
| 28.74 to 29.99 | 0.1003 | 0.0767 | 0.0230 | 0.0003 | 0.0002 | 0.0001 |
| 29.99 to 31.24 | 0.0164 | 0.0104 | 0.0059 | 0.0000 | 0.0000 | 0.0000 |
| 31.24 to 32.49 | 0.0333 | 0.0228 | 0.0105 | 0.0000 | 0.0000 | 0.0000 |
| 32.49 to 33.74 | 0.0167 | 0.0107 | 0.0059 | 0.0000 | 0.0000 | 0.0000 |
| 33.74 to 34.99 | 0.0167 | 0.0109 | 0.0058 | 0.0000 | 0.0000 | 0.0000 |
| 36.23 to 37.48 | 0.0333 | 0.0217 | 0.0116 | 0.0000 | 0.0000 | 0.0000 |

#### Heat capacity and entropy

With x = hν/kT, a mode adds k·x²eˣ/(eˣ − 1)² to the heat capacity, k[x/(eˣ − 1) − ln(1 − e⁻ˣ)] to the entropy, and hν/2 + kT ln(1 − e⁻ˣ) to the free energy. These are averaged over the mesh, and given per atom. The mean square frequency is 234.12 THz², which corresponds to a Debye temperature of (h/k)·√(5⟨ν²⟩/3) = 948 K.

| T (K) | Free energy (meV) | Energy (meV) | Entropy (k) | Cv (k) | Cv (J/(g K)) |
| --- | --- | --- | --- | --- | --- |
| 0 | 81.90 | 81.90 | 0.0000 | 0.0000 | 0.0000 |
| 30 | 81.89 | 81.94 | 0.0207 | 0.0620 | 0.0129 |
| 40 | 81.86 | 82.02 | 0.0473 | 0.1295 | 0.0269 |
| 50 | 81.80 | 82.17 | 0.0850 | 0.2145 | 0.0446 |
| 75 | 81.48 | 82.89 | 0.2177 | 0.4606 | 0.0958 |
| 100 | 80.84 | 84.16 | 0.3849 | 0.7127 | 0.1482 |
| 125 | 79.81 | 85.95 | 0.5701 | 0.9538 | 0.1983 |
| 150 | 78.38 | 88.25 | 0.7641 | 1.1778 | 0.2449 |
| 200 | 74.24 | 94.19 | 1.1575 | 1.5610 | 0.3245 |
| 250 | 68.42 | 101.58 | 1.5392 | 1.8576 | 0.3862 |
| 300 | 61.00 | 110.09 | 1.8987 | 2.0826 | 0.4330 |
| 350 | 52.09 | 119.45 | 2.2332 | 2.2533 | 0.4685 |
| 400 | 41.80 | 129.45 | 2.5430 | 2.3841 | 0.4957 |
| 450 | 30.21 | 139.95 | 2.8299 | 2.4855 | 0.5167 |
| 500 | 17.44 | 150.84 | 3.0961 | 2.5652 | 0.5333 |
| 600 | −11.35 | 173.47 | 3.5746 | 2.6796 | 0.5571 |
| 700 | −44.00 | 196.91 | 3.9938 | 2.7554 | 0.5729 |
| 800 | −80.05 | 220.89 | 4.3653 | 2.8078 | 0.5837 |
| 900 | −119.12 | 245.26 | 4.6983 | 2.8454 | 0.5915 |
| 1000 | −160.93 | 269.90 | 4.9996 | 2.8731 | 0.5973 |

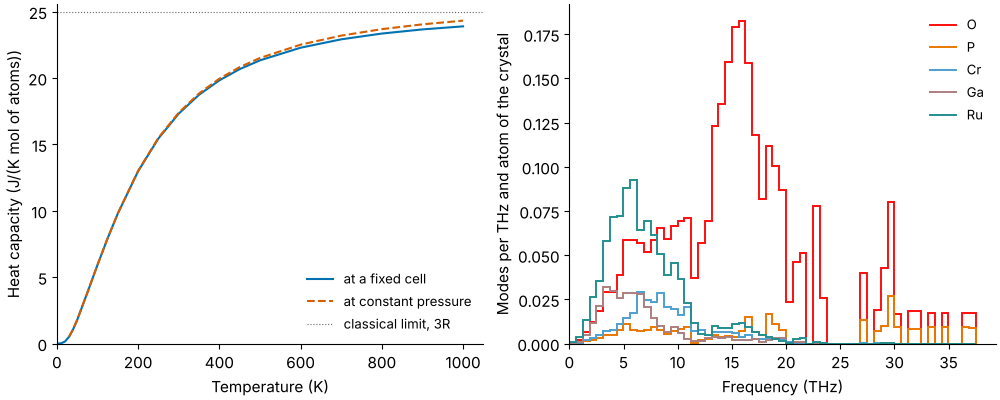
The lattice's heat capacity in F2 (left), and the density of the phonons from which it comes, divided among the elements by their shares of each mode's kinetic energy (right).

#### Stiffness

The cell was strained by ±0.6% in each of the six Voigt directions, with shears as engineering strains, and its atoms were relaxed each time. x, y and z are the Cartesian axes in which the conventional cell's unit vectors are a = (1.000, 0.000, 0.000), b = (−0.355, 0.935, 0.000), c = (−0.175, −0.122, 0.977). Stresses are in GPa, and positive in tension.

| Strain | xx | yy | zz | yz | xz | xy | Energy (meV/atom) | Largest shift (Å) |
| --- | --- | --- | --- | --- | --- | --- | --- | --- |
| +xx | 1.594 | 0.564 | 0.536 | 0.153 | −0.209 | 0.010 | 0.321 | 0.016 |
| −xx | −1.660 | −0.591 | −0.564 | −0.150 | 0.208 | −0.015 | 0.329 | 0.016 |
| +yy | 0.562 | 1.600 | 0.689 | 0.370 | −0.102 | 0.002 | 0.321 | 0.022 |
| −yy | −0.593 | −1.651 | −0.729 | −0.369 | 0.106 | −0.003 | 0.328 | 0.022 |
| +zz | 0.540 | 0.695 | 1.521 | 0.325 | −0.172 | −0.046 | 0.304 | 0.021 |
| −zz | −0.559 | −0.722 | −1.566 | −0.316 | 0.162 | 0.052 | 0.311 | 0.022 |
| +yz | 0.150 | 0.367 | 0.321 | 0.552 | −0.037 | −0.005 | 0.111 | 0.015 |
| −yz | −0.153 | −0.373 | −0.320 | −0.549 | 0.037 | 0.002 | 0.111 | 0.015 |
| +xz | −0.211 | −0.104 | −0.168 | −0.037 | 0.489 | 0.093 | 0.099 | 0.014 |
| −xz | 0.206 | 0.103 | 0.166 | 0.037 | −0.493 | −0.093 | 0.099 | 0.014 |
| +xy | 0.012 | −0.001 | −0.051 | −0.004 | 0.092 | 0.461 | 0.093 | 0.012 |
| −xy | −0.013 | −0.006 | 0.046 | 0.004 | −0.094 | −0.456 | 0.092 | 0.013 |

Each column of the stiffness is the difference between two such stresses over 0.012. So C₁₁ = (1.594 − (−1.660))/0.012 = 271.2 GPa. Making the matrix symmetric and giving it the relaxed structure's symmetry changes no entry by more than 0.1 GPa.

| C (GPa) | xx | yy | zz | yz | xz | xy |
| --- | --- | --- | --- | --- | --- | --- |
| xx | 271.2 | 96.3 | 91.6 | 25.2 | −34.7 | 2.2 |
| yy | 96.3 | 270.9 | 118.1 | 61.6 | −17.3 | 0.4 |
| zz | 91.6 | 118.1 | 257.3 | 53.4 | −27.8 | −8.1 |
| yz | 25.2 | 61.6 | 53.4 | 91.7 | −6.2 | −0.6 |
| xz | −34.7 | −17.3 | −27.8 | −6.2 | 81.8 | 15.5 |
| xy | 2.2 | 0.4 | −8.1 | −0.6 | 15.5 | 76.4 |

Its least eigenvalue is 60.3 GPa, so it resists every strain. Its inverse is the compliance S, and one over the sum of S's upper left nine entries is the static bulk modulus under even pressure, 125.9 GPa.

#### Grüneisen parameters

The force constants were calculated again in each of the twelve strained cells. A mode with eigenvector e and angular frequency ω then has γᵢ = −⟨e|∂D/∂εᵢ|e⟩/(2ω²) = −∂ln ω/∂εᵢ, where D is the dynamical matrix, and its volume parameter is the mean of γ along x, y and z. The optical modes at Γ are these. Modes within 0.005 THz share their mean. No separate long-range electric term is added to the phonons, so the splitting of longitudinal from transverse optical modes is missing at Γ and rough near it.

| Mode | THz | Mostly | γ xx | γ yy | γ zz | γ volume |
| --- | --- | --- | --- | --- | --- | --- |
| 4 | 2.60 | Ga 57% | 0.95 | −2.09 | 1.66 | 0.17 |
| 5 | 2.75 | Ru 40% | 1.20 | −0.48 | −0.25 | 0.16 |
| 6 | 3.09 | Ru 55% | 1.03 | 0.23 | 0.89 | 0.72 |
| 7 | 3.31 | Ga 44% | 0.59 | −1.51 | 0.35 | −0.19 |
| 8 | 3.37 | Ru 49% | 0.19 | 0.81 | 0.14 | 0.38 |
| 9 | 3.54 | Ru 51% | 1.20 | 0.28 | 1.30 | 0.93 |
| 10 | 3.61 | Ru 50% | 1.69 | 1.83 | 1.08 | 1.53 |
| 11 | 3.76 | Ru 46% | 0.51 | −0.07 | 0.40 | 0.28 |
| 12 | 3.80 | Ru 43% | 0.53 | −0.17 | 0.27 | 0.21 |
| 13 | 3.89 | Ru 64% | −0.19 | 1.46 | −0.16 | 0.37 |
| 14 | 4.10 | Ru 60% | 0.67 | −0.03 | 0.29 | 0.31 |
| 15 | 4.14 | Ru 48% | 0.30 | 0.97 | 0.52 | 0.60 |
| 16 | 4.17 | Ru 50% | 1.20 | 1.38 | 0.73 | 1.10 |
| 17 | 4.29 | Ga 40% | 1.94 | 2.88 | 2.51 | 2.44 |
| 18 | 4.39 | Ru 47% | 1.03 | 0.02 | 0.42 | 0.49 |
| 19 | 4.54 | Ru 36% | 1.21 | 0.28 | 0.63 | 0.71 |
| 20 | 4.56 | Ru 61% | 0.85 | 1.41 | −0.17 | 0.70 |
| 21 | 4.78 | Ru 29% | 0.98 | 0.61 | 0.92 | 0.84 |
| 22 | 4.85 | O 33% | 1.71 | 0.42 | 0.35 | 0.82 |
| 23 | 4.99 | Ru 47% | 0.98 | 0.38 | 0.79 | 0.72 |
| 24 | 5.05 | Ru 54% | 0.89 | 0.40 | 0.54 | 0.61 |
| 25 | 5.07 | O 39% | 1.14 | 1.07 | 0.79 | 1.00 |
| 26 | 5.12 | O 30% | 0.41 | 0.67 | −0.06 | 0.34 |
| 27 | 5.28 | Ru 70% | 1.20 | −0.76 | 1.03 | 0.49 |
| 28 | 5.30 | Ru 40% | 0.44 | 1.04 | 0.18 | 0.55 |
| 29 | 5.45 | Ru 35% | 1.20 | 0.63 | 0.89 | 0.90 |
| 30 | 5.47 | Ru 46% | 0.98 | 0.79 | 0.42 | 0.73 |
| 31 | 5.54 | Ru 54% | 0.13 | 0.58 | −0.39 | 0.11 |
| 32 | 5.65 | Ru 51% | 0.90 | 0.53 | 0.53 | 0.65 |
| 33 | 5.69 | Ru 46% | 0.53 | 0.15 | 0.16 | 0.28 |
| 34 | 5.86 | Ru 44% | 0.05 | 0.64 | 0.08 | 0.25 |
| 35 | 5.93 | Ru 63% | 1.07 | 1.21 | 0.42 | 0.90 |
| 36 | 6.08 | Ru 47% | 0.84 | 0.41 | 0.72 | 0.65 |
| 37 | 6.11 | O 38% | 0.72 | 0.08 | 0.53 | 0.44 |
| 38 | 6.23 | Ru 46% | 1.04 | 0.90 | 0.45 | 0.80 |
| 39 | 6.36 | O 36% | 1.34 | 0.81 | 0.87 | 1.01 |
| 40 | 6.42 | Ru 50% | 0.70 | 0.74 | 0.55 | 0.66 |
| 41 | 6.52 | O 43% | 0.67 | 0.82 | 0.73 | 0.74 |
| 42 | 6.55 | Ru 34% | 0.55 | 0.70 | 0.69 | 0.65 |
| 43 | 6.62 | Ru 30% | 0.23 | 0.39 | 0.41 | 0.34 |
| 44 | 6.68 | Ru 40% | 0.65 | 0.31 | 0.51 | 0.49 |
| 45 | 6.92 | Ru 39% | 0.66 | 0.90 | 0.51 | 0.69 |
| 46 | 6.99 | Ru 47% | 0.63 | 0.66 | 0.17 | 0.48 |
| 47 | 7.11 | Ru 53% | 0.94 | 0.63 | 0.37 | 0.64 |
| 48 | 7.24 | Ru 51% | 0.46 | 0.91 | 0.65 | 0.67 |
| 49 | 7.29 | Ru 58% | 0.93 | 0.46 | 0.80 | 0.73 |
| 50 | 7.36 | O 36% | 1.06 | 0.84 | 0.38 | 0.76 |
| 51 | 7.49 | Ru 42% | 0.90 | 0.56 | 0.71 | 0.72 |
| 52 | 7.65 | Ru 33% | 0.85 | 0.65 | 0.68 | 0.73 |
| 53 | 7.68 | Ru 46% | 0.97 | 0.47 | 0.23 | 0.55 |
| 54 | 7.81 | O 40% | 1.66 | 0.60 | 0.78 | 1.01 |
| 55 | 7.92 | Ru 36% | 1.09 | 0.53 | 0.69 | 0.77 |
| 56 | 7.97 | O 48% | 0.95 | 1.16 | 0.52 | 0.88 |
| 57 | 8.10 | Ru 47% | 0.64 | 0.73 | 0.57 | 0.65 |
| 58 | 8.15 | Ru 42% | 0.84 | 1.25 | 0.64 | 0.91 |
| 59 | 8.36 | O 40% | 1.09 | 1.02 | 0.86 | 0.99 |
| 60 | 8.44 | O 37% | 0.83 | 1.42 | 0.50 | 0.92 |
| 61 | 8.51 | O 42% | 0.87 | 0.84 | 0.67 | 0.79 |
| 62 | 8.54 | O 37% | 0.89 | 0.92 | 0.94 | 0.92 |
| 63 | 8.63 | O 38% | 0.89 | 1.17 | 0.97 | 1.01 |
| 64 | 8.73 | O 50% | 1.18 | 0.76 | 0.92 | 0.95 |
| 65 | 8.88 | O 36% | 1.37 | 1.14 | 0.93 | 1.15 |
| 66 | 9.04 | O 50% | 0.76 | 1.16 | 0.57 | 0.83 |
| 67 | 9.08 | O 44% | 0.30 | 2.41 | 0.34 | 1.01 |
| 68 | 9.24 | O 46% | 0.85 | 2.01 | 0.51 | 1.13 |
| 69 | 9.35 | O 58% | 0.87 | 1.27 | 0.78 | 0.97 |
| 70 | 9.46 | O 56% | 1.03 | 1.06 | 1.08 | 1.06 |
| 71 | 9.61 | Ru 42% | 0.80 | 1.03 | 0.78 | 0.87 |
| 72 | 9.65 | Ru 41% | 0.67 | 0.93 | 0.69 | 0.76 |
| 73 | 9.71 | Ru 37% | 0.96 | 0.87 | 0.88 | 0.90 |
| 74 | 9.73 | O 41% | 0.46 | 0.96 | 0.82 | 0.75 |
| 75 | 10.05 | O 50% | 0.97 | 1.41 | 0.92 | 1.10 |
| 76 | 10.11 | Ru 45% | 0.69 | 1.32 | 1.08 | 1.03 |
| 77 | 10.25 | O 45% | 1.19 | 1.11 | 0.73 | 1.01 |
| 78 | 10.36 | O 48% | 0.65 | 1.37 | 0.65 | 0.89 |
| 79 | 10.40 | O 51% | 1.21 | 0.98 | 0.55 | 0.91 |
| 80 | 10.59 | O 54% | 1.32 | 1.50 | 0.91 | 1.24 |
| 81 | 10.71 | O 60% | 1.39 | 1.01 | 0.91 | 1.10 |
| 82 | 10.78 | O 62% | 1.06 | 0.77 | 0.72 | 0.85 |
| 83 | 10.98 | O 53% | 1.25 | 1.94 | 0.98 | 1.39 |
| 84 | 11.15 | O 56% | 1.15 | 0.64 | 0.72 | 0.84 |
| 85 | 11.35 | O 62% | 1.01 | 0.72 | 0.66 | 0.80 |
| 86 | 11.75 | O 69% | 1.34 | 0.63 | 1.06 | 1.01 |
| 87 | 11.86 | O 67% | 1.75 | 0.39 | 0.85 | 1.00 |
| 88 | 12.24 | O 81% | 0.81 | 0.82 | 1.28 | 0.97 |
| 89 | 12.36 | O 79% | 1.05 | 1.01 | 1.42 | 1.16 |
| 90 | 12.69 | O 81% | 1.35 | 1.12 | 1.56 | 1.34 |
| 91 | 12.83 | O 82% | 0.93 | 0.76 | 1.26 | 0.98 |
| 92 | 12.92 | O 80% | 1.44 | 1.04 | 1.54 | 1.34 |
| 93 | 13.13 | O 86% | 1.12 | 0.82 | 1.12 | 1.02 |
| 94 | 13.23 | O 82% | 1.29 | 1.23 | 1.72 | 1.41 |
| 95 | 13.32 | O 87% | 1.15 | 0.61 | 0.91 | 0.89 |
| 96 | 13.56 | O 84% | 1.27 | 0.89 | 1.22 | 1.12 |
| 97 | 13.59 | O 74% | 1.49 | 0.95 | 1.48 | 1.31 |
| 98 | 13.67 | O 85% | 1.15 | 0.86 | 1.35 | 1.12 |
| 99 | 13.89 | O 88% | 0.58 | 0.90 | 0.56 | 0.68 |
| 100 | 13.94 | O 88% | 1.07 | 0.47 | 0.55 | 0.70 |
| 101 | 14.04 | O 86% | 1.00 | 1.39 | 1.28 | 1.22 |
| 102 | 14.17 | O 89% | 1.15 | 1.47 | 1.06 | 1.23 |
| 103 | 14.24 | O 86% | 0.91 | 1.01 | 1.10 | 1.01 |
| 104 | 14.38 | O 86% | 1.14 | 1.12 | 1.15 | 1.14 |
| 105 | 14.51 | O 86% | 0.77 | 1.06 | 1.05 | 0.96 |
| 106 | 14.59 | O 94% | 0.47 | 0.80 | 0.52 | 0.60 |
| 107 | 14.66 | O 82% | 0.82 | 0.82 | 1.12 | 0.92 |
| 108 | 14.70 | O 90% | 0.64 | 0.89 | 0.85 | 0.79 |
| 109 | 14.84 | O 87% | 0.95 | 1.22 | 1.13 | 1.10 |
| 110 | 14.90 | O 88% | 0.75 | 1.26 | 1.28 | 1.10 |
| 111 | 15.00 | O 82% | 1.27 | 1.06 | 1.35 | 1.23 |
| 112 | 15.07 | O 92% | 0.93 | 1.17 | 0.94 | 1.01 |
| 113 | 15.18 | O 89% | 1.06 | 1.02 | 0.99 | 1.02 |
| 114 | 15.23 | O 90% | 0.71 | 0.95 | 1.02 | 0.89 |
| 115 | 15.27 | O 90% | 0.85 | 0.88 | 0.87 | 0.87 |
| 116 | 15.30 | O 81% | 1.06 | 1.10 | 1.25 | 1.14 |
| 117 | 15.49 | O 90% | 1.00 | 0.87 | 0.86 | 0.91 |
| 118 | 15.60 | O 89% | 0.94 | 0.92 | 1.07 | 0.98 |
| 119 | 15.68 | O 88% | 1.02 | 0.84 | 1.12 | 1.00 |
| 120 | 15.73 | O 86% | 0.97 | 1.00 | 0.92 | 0.96 |
| 121 | 15.88 | O 90% | 0.73 | 0.99 | 0.99 | 0.90 |
| 122 | 15.92 | O 85% | 0.57 | 0.90 | 0.79 | 0.75 |
| 123 | 15.98 | O 88% | 0.78 | 0.88 | 0.80 | 0.82 |
| 124 | 16.05 | O 89% | 0.72 | 0.74 | 0.95 | 0.80 |
| 125 | 16.12 | O 89% | 0.83 | 1.06 | 1.13 | 1.01 |
| 126 | 16.21 | O 89% | 0.83 | 0.85 | 0.76 | 0.82 |
| 127 | 16.25 | O 84% | 0.83 | 0.77 | 0.74 | 0.78 |
| 128 | 16.40 | O 85% | 0.93 | 0.88 | 0.89 | 0.90 |
| 129 | 16.48 | O 81% | 0.43 | 0.67 | 0.59 | 0.56 |
| 130 | 16.53 | O 86% | 0.70 | 1.01 | 0.70 | 0.80 |
| 131 | 16.64 | O 87% | 1.18 | 0.86 | 1.00 | 1.01 |
| 132 | 16.76 | O 82% | 0.66 | 0.67 | 0.54 | 0.63 |
| 133 | 16.84 | O 80% | 0.50 | 0.78 | 0.49 | 0.59 |
| 134 | 16.94 | O 90% | 0.76 | 0.76 | 0.60 | 0.71 |
| 135 | 17.03 | O 82% | 0.61 | 0.82 | 0.74 | 0.72 |
| 136 | 17.12 | O 90% | 0.46 | 0.80 | 0.61 | 0.63 |
| 137 | 17.26 | O 87% | 0.74 | 1.03 | 0.59 | 0.79 |
| 138 | 17.40 | O 89% | 0.70 | 0.88 | 0.86 | 0.81 |
| 139 | 17.53 | O 85% | 0.69 | 0.70 | 0.62 | 0.67 |
| 140 | 17.67 | O 86% | 0.58 | 0.69 | 0.84 | 0.70 |
| 141 | 17.83 | O 89% | 1.13 | 0.75 | 0.96 | 0.95 |
| 142 | 18.08 | O 83% | 0.39 | 0.48 | 0.44 | 0.44 |
| 143 | 18.13 | O 84% | 0.61 | 0.56 | 1.09 | 0.75 |
| 144 | 18.34 | O 74% | 0.39 | 0.66 | 0.53 | 0.53 |
| 145 | 18.50 | O 82% | 0.78 | 0.77 | 0.93 | 0.83 |
| 146 | 18.53 | O 85% | 0.89 | 0.87 | 1.08 | 0.95 |
| 147 | 18.67 | O 80% | 0.49 | 0.75 | 0.86 | 0.70 |
| 148 | 18.96 | O 80% | 0.34 | 0.77 | 0.76 | 0.62 |
| 149 | 19.03 | O 83% | 0.24 | 0.77 | 0.52 | 0.51 |
| 150 | 19.18 | O 85% | 0.30 | 0.83 | 0.60 | 0.58 |
| 151 | 19.30 | O 90% | 0.37 | 0.76 | 0.91 | 0.68 |
| 152 | 19.38 | O 81% | 0.24 | 0.69 | 0.63 | 0.52 |
| 153 | 19.50 | O 85% | 0.74 | 0.97 | 0.88 | 0.86 |
| 154 | 19.71 | O 89% | 0.28 | 0.89 | 0.86 | 0.68 |
| 155 | 19.78 | O 87% | 0.33 | 0.43 | 0.52 | 0.43 |
| 156 | 20.03 | O 87% | 0.61 | 0.85 | 0.79 | 0.75 |
| 157 | 21.08 | O 92% | 0.41 | 0.87 | 0.66 | 0.65 |
| 158 | 21.24 | O 92% | 0.81 | 0.62 | 0.72 | 0.72 |
| 159 | 21.29 | O 91% | 0.67 | 0.85 | 0.83 | 0.78 |
| 160 | 21.39 | O 91% | 0.62 | 0.73 | 0.76 | 0.70 |
| 161 | 22.60 | O 97% | 2.22 | 0.35 | 0.75 | 1.11 |
| 162 | 22.88 | O 97% | 1.61 | 0.75 | 0.44 | 0.93 |
| 163 | 22.94 | O 97% | 2.13 | 0.56 | 0.90 | 1.20 |
| 164 | 23.18 | O 97% | 1.80 | 0.78 | 0.58 | 1.05 |
| 165 | 27.07 | O 75% | −0.04 | 0.70 | 0.35 | 0.34 |
| 166 | 27.42 | O 74% | −0.15 | 0.43 | 0.36 | 0.21 |
| 167 | 28.52 | O 72% | 0.66 | 0.65 | 0.39 | 0.57 |
| 168 | 29.01 | O 79% | 0.57 | 0.66 | 0.64 | 0.63 |
| 169 | 29.30 | O 83% | 0.81 | 0.66 | 0.32 | 0.59 |
| 170 | 29.43 | O 68% | 0.54 | 1.02 | 1.19 | 0.92 |
| 171 | 29.63 | O 72% | 0.17 | 0.74 | 0.01 | 0.31 |
| 172 | 29.72 | O 79% | 0.47 | 0.68 | 0.35 | 0.50 |
| 173 | 29.81 | O 80% | 0.31 | 0.64 | 0.31 | 0.42 |
| 174 | 29.98 | O 64% | 0.18 | 1.01 | 1.00 | 0.73 |
| 175 | 31.64 | O 69% | 0.63 | 1.12 | 0.81 | 0.85 |
| 176 | 32.13 | O 68% | 0.22 | 0.51 | 0.72 | 0.48 |
| 177 | 33.46 | O 65% | 0.78 | 1.02 | 0.89 | 0.90 |
| 178 | 34.78 | O 65% | 0.70 | 0.80 | 1.08 | 0.86 |
| 179 | 36.35 | O 64% | 0.83 | 0.92 | 0.76 | 0.84 |
| 180 | 37.45 | O 66% | 0.79 | 0.83 | 0.77 | 0.80 |

Over the whole mesh, with the branches numbered by frequency at each wave vector:

| Branch | Range (THz) | Mean γ | Its standard deviation | Heat capacity at 300 K (k) | Mostly |
| --- | --- | --- | --- | --- | --- |
| 1 | 0.47 to 2.00 | 0.54 | 0.56 | 0.995 | Ru 48% |
| 2 | 0.54 to 2.40 | 0.50 | 0.43 | 0.993 | Ru 49% |
| 3 | 0.79 to 2.49 | 0.81 | 0.59 | 0.990 | Ru 48% |
| 4 | 2.17 to 2.71 | 0.49 | 0.37 | 0.987 | Ru 45% |
| 5 | 2.50 to 2.98 | 0.46 | 0.46 | 0.984 | Ru 44% |
| 6 | 2.73 to 3.09 | 0.45 | 0.41 | 0.982 | Ru 42% |
| 7 | 2.94 to 3.28 | 0.54 | 0.40 | 0.980 | Ru 40% |
| 8 | 3.11 to 3.44 | 0.43 | 0.31 | 0.978 | Ru 40% |
| 9 | 3.28 to 3.56 | 0.47 | 0.33 | 0.975 | Ru 47% |
| 10 | 3.38 to 3.68 | 0.57 | 0.41 | 0.974 | Ru 46% |
| 11 | 3.47 to 3.77 | 0.62 | 0.53 | 0.972 | Ru 47% |
| 12 | 3.63 to 3.87 | 0.86 | 0.49 | 0.970 | Ru 48% |
| 13 | 3.70 to 3.96 | 0.68 | 0.46 | 0.969 | Ru 49% |
| 14 | 3.84 to 4.08 | 0.75 | 0.46 | 0.967 | Ru 52% |
| 15 | 3.97 to 4.20 | 0.73 | 0.43 | 0.965 | Ru 52% |
| 16 | 4.09 to 4.33 | 0.88 | 0.42 | 0.963 | Ru 48% |
| 17 | 4.26 to 4.47 | 0.93 | 0.43 | 0.961 | Ru 48% |
| 18 | 4.37 to 4.57 | 0.88 | 0.32 | 0.959 | Ru 47% |
| 19 | 4.48 to 4.72 | 1.02 | 0.45 | 0.957 | Ru 45% |
| 20 | 4.57 to 4.87 | 0.90 | 0.29 | 0.955 | Ru 47% |
| 21 | 4.68 to 4.91 | 0.74 | 0.23 | 0.952 | Ru 45% |
| 22 | 4.80 to 4.99 | 0.72 | 0.18 | 0.950 | Ru 47% |
| 23 | 4.89 to 5.07 | 0.69 | 0.22 | 0.949 | Ru 48% |
| 24 | 4.99 to 5.17 | 0.64 | 0.17 | 0.947 | Ru 45% |
| 25 | 5.07 to 5.22 | 0.72 | 0.19 | 0.945 | Ru 44% |
| 26 | 5.13 to 5.30 | 0.72 | 0.14 | 0.944 | Ru 41% |
| 27 | 5.23 to 5.43 | 0.65 | 0.15 | 0.942 | Ru 42% |
| 28 | 5.31 to 5.52 | 0.63 | 0.12 | 0.940 | Ru 43% |
| 29 | 5.38 to 5.59 | 0.62 | 0.13 | 0.938 | Ru 44% |
| 30 | 5.44 to 5.66 | 0.63 | 0.13 | 0.937 | Ru 44% |
| 31 | 5.53 to 5.73 | 0.63 | 0.13 | 0.935 | Ru 43% |
| 32 | 5.61 to 5.82 | 0.62 | 0.15 | 0.933 | Ru 44% |
| 33 | 5.71 to 5.90 | 0.59 | 0.14 | 0.931 | Ru 45% |
| 34 | 5.79 to 5.97 | 0.61 | 0.12 | 0.929 | Ru 47% |
| 35 | 5.87 to 6.07 | 0.62 | 0.10 | 0.927 | Ru 48% |
| 36 | 5.96 to 6.12 | 0.62 | 0.11 | 0.925 | Ru 46% |
| 37 | 6.03 to 6.25 | 0.60 | 0.10 | 0.923 | Ru 46% |
| 38 | 6.12 to 6.30 | 0.62 | 0.12 | 0.922 | Ru 42% |
| 39 | 6.21 to 6.42 | 0.67 | 0.11 | 0.919 | Ru 40% |
| 40 | 6.31 to 6.51 | 0.62 | 0.11 | 0.917 | Ru 39% |
| 41 | 6.41 to 6.60 | 0.60 | 0.11 | 0.915 | Ru 34% |
| 42 | 6.51 to 6.69 | 0.62 | 0.13 | 0.912 | Ru 33% |
| 43 | 6.57 to 6.75 | 0.64 | 0.13 | 0.910 | O 33% |
| 44 | 6.66 to 6.85 | 0.72 | 0.12 | 0.908 | O 34% |
| 45 | 6.74 to 6.91 | 0.68 | 0.13 | 0.906 | Ru 35% |
| 46 | 6.87 to 7.07 | 0.63 | 0.11 | 0.903 | Ru 39% |
| 47 | 6.97 to 7.17 | 0.66 | 0.12 | 0.900 | Ru 37% |
| 48 | 7.03 to 7.25 | 0.72 | 0.10 | 0.897 | Ru 39% |
| 49 | 7.15 to 7.32 | 0.74 | 0.11 | 0.895 | Ru 41% |
| 50 | 7.25 to 7.41 | 0.73 | 0.10 | 0.893 | Ru 41% |
| 51 | 7.35 to 7.50 | 0.71 | 0.08 | 0.891 | Ru 41% |
| 52 | 7.41 to 7.64 | 0.73 | 0.07 | 0.888 | Ru 42% |
| 53 | 7.52 to 7.72 | 0.80 | 0.09 | 0.885 | Ru 39% |
| 54 | 7.59 to 7.81 | 0.80 | 0.10 | 0.883 | Ru 37% |
| 55 | 7.66 to 7.93 | 0.77 | 0.08 | 0.880 | Ru 35% |
| 56 | 7.76 to 8.01 | 0.82 | 0.08 | 0.877 | O 37% |
| 57 | 7.90 to 8.11 | 0.81 | 0.08 | 0.874 | O 39% |
| 58 | 8.03 to 8.20 | 0.81 | 0.11 | 0.871 | O 42% |
| 59 | 8.12 to 8.38 | 0.84 | 0.09 | 0.867 | O 38% |
| 60 | 8.18 to 8.44 | 0.86 | 0.07 | 0.864 | O 38% |
| 61 | 8.34 to 8.55 | 0.87 | 0.09 | 0.861 | O 40% |
| 62 | 8.43 to 8.60 | 0.90 | 0.07 | 0.859 | O 41% |
| 63 | 8.51 to 8.71 | 0.92 | 0.07 | 0.856 | O 42% |
| 64 | 8.61 to 8.88 | 0.94 | 0.07 | 0.852 | O 44% |
| 65 | 8.75 to 8.95 | 1.00 | 0.09 | 0.849 | O 46% |
| 66 | 8.85 to 9.09 | 1.00 | 0.08 | 0.845 | O 44% |
| 67 | 8.99 to 9.22 | 0.97 | 0.07 | 0.840 | O 45% |
| 68 | 9.08 to 9.35 | 0.91 | 0.08 | 0.836 | O 46% |
| 69 | 9.27 to 9.46 | 0.90 | 0.08 | 0.832 | O 47% |
| 70 | 9.37 to 9.51 | 0.88 | 0.07 | 0.829 | O 49% |
| 71 | 9.48 to 9.65 | 0.89 | 0.07 | 0.826 | O 48% |
| 72 | 9.59 to 9.70 | 0.84 | 0.07 | 0.823 | O 43% |
| 73 | 9.65 to 9.83 | 0.82 | 0.09 | 0.820 | O 42% |
| 74 | 9.73 to 9.90 | 0.90 | 0.10 | 0.817 | O 42% |
| 75 | 9.95 to 10.10 | 0.96 | 0.06 | 0.810 | O 46% |
| 76 | 10.05 to 10.23 | 1.01 | 0.11 | 0.807 | O 50% |
| 77 | 10.17 to 10.34 | 1.03 | 0.08 | 0.803 | O 54% |
| 78 | 10.30 to 10.48 | 1.04 | 0.10 | 0.799 | O 49% |
| 79 | 10.36 to 10.55 | 1.06 | 0.09 | 0.796 | O 52% |
| 80 | 10.58 to 10.72 | 1.06 | 0.11 | 0.790 | O 58% |
| 81 | 10.66 to 10.79 | 1.08 | 0.14 | 0.787 | O 57% |
| 82 | 10.75 to 10.89 | 0.95 | 0.08 | 0.784 | O 59% |
| 83 | 10.96 to 11.09 | 1.18 | 0.08 | 0.777 | O 52% |
| 84 | 11.09 to 11.19 | 1.03 | 0.07 | 0.772 | O 54% |
| 85 | 11.33 to 11.50 | 0.74 | 0.04 | 0.763 | O 63% |
| 86 | 11.67 to 11.79 | 0.86 | 0.07 | 0.752 | O 65% |
| 87 | 11.85 to 12.04 | 1.12 | 0.04 | 0.744 | O 66% |
| 88 | 12.19 to 12.29 | 0.97 | 0.03 | 0.734 | O 83% |
| 89 | 12.34 to 12.51 | 1.18 | 0.07 | 0.727 | O 81% |
| 90 | 12.56 to 12.76 | 1.07 | 0.13 | 0.719 | O 84% |
| 91 | 12.76 to 12.93 | 1.41 | 0.15 | 0.712 | O 81% |
| 92 | 12.88 to 13.11 | 1.18 | 0.07 | 0.706 | O 82% |
| 93 | 13.09 to 13.24 | 1.01 | 0.11 | 0.700 | O 86% |
| 94 | 13.21 to 13.31 | 1.04 | 0.12 | 0.696 | O 86% |
| 95 | 13.30 to 13.48 | 1.17 | 0.13 | 0.692 | O 82% |
| 96 | 13.47 to 13.61 | 1.23 | 0.10 | 0.687 | O 79% |
| 97 | 13.52 to 13.70 | 1.16 | 0.14 | 0.684 | O 82% |
| 98 | 13.63 to 13.85 | 1.09 | 0.14 | 0.679 | O 84% |
| 99 | 13.74 to 13.92 | 0.99 | 0.16 | 0.675 | O 86% |
| 100 | 13.91 to 13.98 | 0.84 | 0.13 | 0.672 | O 87% |
| 101 | 13.98 to 14.11 | 0.98 | 0.18 | 0.668 | O 87% |
| 102 | 14.07 to 14.27 | 1.16 | 0.08 | 0.663 | O 86% |
| 103 | 14.23 to 14.35 | 1.13 | 0.14 | 0.659 | O 85% |
| 104 | 14.31 to 14.44 | 1.10 | 0.11 | 0.656 | O 85% |
| 105 | 14.37 to 14.53 | 0.96 | 0.13 | 0.653 | O 86% |
| 106 | 14.46 to 14.61 | 0.85 | 0.10 | 0.649 | O 88% |
| 107 | 14.56 to 14.70 | 1.02 | 0.10 | 0.645 | O 84% |
| 108 | 14.70 to 14.80 | 1.01 | 0.10 | 0.642 | O 89% |
| 109 | 14.74 to 14.88 | 1.05 | 0.08 | 0.639 | O 88% |
| 110 | 14.84 to 14.93 | 1.11 | 0.07 | 0.636 | O 87% |
| 111 | 14.93 to 15.06 | 1.04 | 0.07 | 0.632 | O 87% |
| 112 | 14.99 to 15.11 | 1.02 | 0.05 | 0.630 | O 88% |
| 113 | 15.08 to 15.19 | 0.95 | 0.06 | 0.627 | O 88% |
| 114 | 15.16 to 15.28 | 0.95 | 0.06 | 0.624 | O 88% |
| 115 | 15.23 to 15.35 | 0.92 | 0.06 | 0.621 | O 89% |
| 116 | 15.30 to 15.47 | 0.94 | 0.07 | 0.618 | O 89% |
| 117 | 15.43 to 15.55 | 0.92 | 0.04 | 0.614 | O 89% |
| 118 | 15.53 to 15.62 | 0.95 | 0.04 | 0.611 | O 90% |
| 119 | 15.60 to 15.72 | 0.93 | 0.05 | 0.607 | O 88% |
| 120 | 15.70 to 15.81 | 0.87 | 0.05 | 0.604 | O 89% |
| 121 | 15.78 to 15.89 | 0.86 | 0.05 | 0.601 | O 88% |
| 122 | 15.89 to 15.99 | 0.84 | 0.04 | 0.597 | O 89% |
| 123 | 15.97 to 16.04 | 0.88 | 0.05 | 0.595 | O 88% |
| 124 | 16.01 to 16.10 | 0.87 | 0.06 | 0.593 | O 89% |
| 125 | 16.06 to 16.17 | 0.88 | 0.06 | 0.591 | O 89% |
| 126 | 16.14 to 16.28 | 0.82 | 0.08 | 0.587 | O 85% |
| 127 | 16.23 to 16.41 | 0.81 | 0.12 | 0.583 | O 86% |
| 128 | 16.34 to 16.45 | 0.85 | 0.06 | 0.581 | O 85% |
| 129 | 16.46 to 16.54 | 0.80 | 0.06 | 0.577 | O 85% |
| 130 | 16.53 to 16.61 | 0.72 | 0.09 | 0.575 | O 83% |
| 131 | 16.61 to 16.76 | 0.76 | 0.12 | 0.571 | O 82% |
| 132 | 16.70 to 16.83 | 0.69 | 0.07 | 0.567 | O 81% |
| 133 | 16.80 to 16.88 | 0.64 | 0.06 | 0.564 | O 82% |
| 134 | 16.88 to 16.99 | 0.67 | 0.06 | 0.561 | O 84% |
| 135 | 16.99 to 17.11 | 0.74 | 0.04 | 0.557 | O 84% |
| 136 | 17.11 to 17.24 | 0.77 | 0.09 | 0.552 | O 90% |
| 137 | 17.22 to 17.32 | 0.61 | 0.10 | 0.549 | O 88% |
| 138 | 17.32 to 17.48 | 0.75 | 0.09 | 0.545 | O 87% |
| 139 | 17.49 to 17.57 | 0.73 | 0.06 | 0.540 | O 88% |
| 140 | 17.58 to 17.69 | 0.69 | 0.04 | 0.536 | O 86% |
| 141 | 17.82 to 17.93 | 1.02 | 0.03 | 0.528 | O 88% |
| 142 | 18.07 to 18.15 | 0.35 | 0.03 | 0.519 | O 79% |
| 143 | 18.14 to 18.37 | 0.59 | 0.16 | 0.514 | O 80% |
| 144 | 18.26 to 18.46 | 0.77 | 0.15 | 0.510 | O 83% |
| 145 | 18.45 to 18.55 | 0.86 | 0.08 | 0.506 | O 85% |
| 146 | 18.48 to 18.66 | 0.84 | 0.07 | 0.503 | O 82% |
| 147 | 18.65 to 18.81 | 0.75 | 0.06 | 0.497 | O 80% |
| 148 | 18.86 to 18.99 | 0.64 | 0.04 | 0.490 | O 84% |
| 149 | 18.98 to 19.12 | 0.55 | 0.04 | 0.486 | O 84% |
| 150 | 19.10 to 19.24 | 0.59 | 0.06 | 0.482 | O 85% |
| 151 | 19.16 to 19.35 | 0.67 | 0.06 | 0.479 | O 84% |
| 152 | 19.33 to 19.48 | 0.64 | 0.07 | 0.474 | O 84% |
| 153 | 19.41 to 19.59 | 0.66 | 0.08 | 0.471 | O 84% |
| 154 | 19.61 to 19.75 | 0.67 | 0.06 | 0.465 | O 84% |
| 155 | 19.73 to 19.99 | 0.46 | 0.09 | 0.457 | O 89% |
| 156 | 19.99 to 20.12 | 0.76 | 0.09 | 0.452 | O 89% |
| 157 | 21.05 to 21.10 | 0.65 | 0.03 | 0.419 | O 92% |
| 158 | 21.16 to 21.26 | 0.73 | 0.05 | 0.414 | O 91% |
| 159 | 21.24 to 21.35 | 0.79 | 0.06 | 0.412 | O 91% |
| 160 | 21.37 to 21.41 | 0.72 | 0.03 | 0.409 | O 92% |
| 161 | 22.60 to 22.63 | 1.10 | 0.00 | 0.371 | O 97% |
| 162 | 22.86 to 22.93 | 0.99 | 0.02 | 0.363 | O 97% |
| 163 | 22.94 to 23.00 | 1.15 | 0.03 | 0.360 | O 97% |
| 164 | 23.16 to 23.26 | 1.04 | 0.01 | 0.354 | O 96% |
| 165 | 27.07 to 27.08 | 0.33 | 0.00 | 0.253 | O 75% |
| 166 | 27.42 to 27.45 | 0.21 | 0.00 | 0.245 | O 74% |
| 167 | 28.52 to 28.55 | 0.58 | 0.01 | 0.222 | O 72% |
| 168 | 29.01 to 29.03 | 0.64 | 0.01 | 0.212 | O 79% |
| 169 | 29.29 to 29.32 | 0.59 | 0.01 | 0.206 | O 82% |
| 170 | 29.42 to 29.46 | 0.90 | 0.01 | 0.203 | O 67% |
| 171 | 29.62 to 29.67 | 0.32 | 0.01 | 0.199 | O 71% |
| 172 | 29.71 to 29.76 | 0.47 | 0.02 | 0.198 | O 81% |
| 173 | 29.78 to 29.83 | 0.46 | 0.03 | 0.197 | O 79% |
| 174 | 29.99 to 30.04 | 0.70 | 0.02 | 0.193 | O 64% |
| 175 | 31.64 to 31.66 | 0.86 | 0.01 | 0.164 | O 68% |
| 176 | 32.06 to 32.14 | 0.47 | 0.00 | 0.157 | O 69% |
| 177 | 33.46 to 33.58 | 0.89 | 0.00 | 0.136 | O 64% |
| 178 | 34.74 to 34.81 | 0.86 | 0.00 | 0.120 | O 65% |
| 179 | 36.35 to 36.43 | 0.84 | 0.00 | 0.101 | O 64% |
| 180 | 37.40 to 37.48 | 0.80 | 0.00 | 0.090 | O 66% |

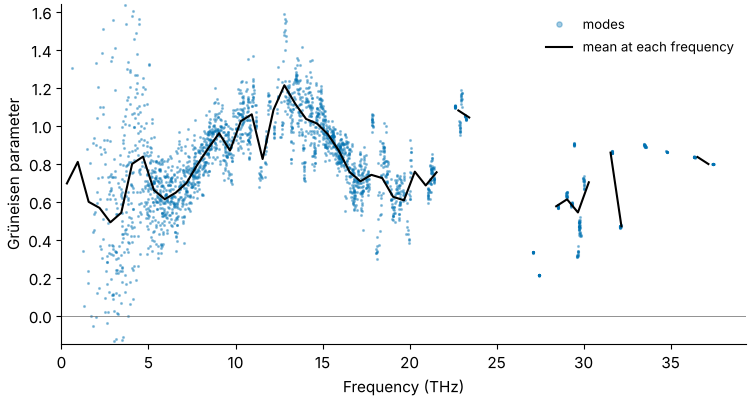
The volume Grüneisen parameters of 2,500 modes of F2 picked at random from the mesh, of which 25 lie outside the plot. A positive one softens as the crystal swells. Modes with a negative one hold 1.0% of the heat capacity at 300 K.

#### Expansion to first order

Warming at a fixed cell builds up a thermal pressure, positive in compression, whose slope with temperature is Σ c·γᵢ/V over the modes, where c is a mode's heat capacity. Letting the cell yield turns that into α = S·Σ c·γ/V. At 300 K, Cv = 2.0826 k per atom and V = 10.620 Å³ per atom, so Cv/V = 2.7074 MPa/K.

| Direction | γ, weighted by heat capacity | Thermal pressure's slope (MPa/K) | α (10⁻⁶/K) |
| --- | --- | --- | --- |
| xx | 0.877 | 2.373 | 6.53 |
| yy | 0.775 | 2.098 | 5.30 |
| zz | 0.761 | 2.061 | 5.72 |
| yz | −0.015 | −0.041 | −8.73 |
| xz | 0.028 | 0.075 | 6.12 |
| xy | 0.023 | 0.062 | −0.11 |

The first three add up to a volume coefficient of 17.6×10⁻⁶/K, and the shears are engineering strains. The tensor's principal values are 0.4, 6.1, 11.1×10⁻⁶/K. Zero-point motion alone swells the static cell by 0.67% in volume. The heat capacity at constant pressure adds T·V·α·C·α, which is 0.0091 k per atom at 300 K.

| T (K) | γ = αBV/Cv | α along a (10⁻⁶/K) | along b | along c | α volume | Volume over the static one (%) | Cp (J/(K mol of atoms)) |
| --- | --- | --- | --- | --- | --- | --- | --- |
| 30 | 0.890 | 0.31 | 0.09 | 0.27 | 0.57 | 0.674 | 0.515 |
| 40 | 0.932 | 0.62 | 0.27 | 0.51 | 1.25 | 0.675 | 1.077 |
| 50 | 0.946 | 0.99 | 0.51 | 0.78 | 2.10 | 0.677 | 1.784 |
| 75 | 0.935 | 1.94 | 1.22 | 1.48 | 4.45 | 0.685 | 3.831 |
| 100 | 0.914 | 2.81 | 1.93 | 2.15 | 6.73 | 0.699 | 5.930 |
| 125 | 0.894 | 3.56 | 2.59 | 2.79 | 8.81 | 0.718 | 7.939 |
| 150 | 0.877 | 4.22 | 3.19 | 3.40 | 10.66 | 0.743 | 9.808 |
| 200 | 0.849 | 5.25 | 4.18 | 4.41 | 13.69 | 0.804 | 13.010 |
| 250 | 0.830 | 5.99 | 4.94 | 5.17 | 15.92 | 0.878 | 15.497 |
| 300 | 0.816 | 6.53 | 5.50 | 5.73 | 17.56 | 0.962 | 17.391 |
| 350 | 0.806 | 6.93 | 5.92 | 6.14 | 18.77 | 1.053 | 18.835 |
| 400 | 0.799 | 7.23 | 6.23 | 6.45 | 19.68 | 1.149 | 19.948 |
| 450 | 0.794 | 7.45 | 6.48 | 6.69 | 20.38 | 1.250 | 20.817 |
| 500 | 0.789 | 7.62 | 6.67 | 6.87 | 20.92 | 1.353 | 21.506 |
| 600 | 0.784 | 7.87 | 6.94 | 7.12 | 21.69 | 1.566 | 22.509 |
| 700 | 0.780 | 8.03 | 7.12 | 7.29 | 22.19 | 1.786 | 23.190 |
| 800 | 0.777 | 8.14 | 7.24 | 7.40 | 22.54 | 2.009 | 23.676 |
| 900 | 0.775 | 8.21 | 7.33 | 7.48 | 22.78 | 2.236 | 24.038 |
| 1000 | 0.774 | 8.27 | 7.39 | 7.54 | 22.97 | 2.465 | 24.317 |

Under 30 K the mesh is too coarse for the few modes that count.

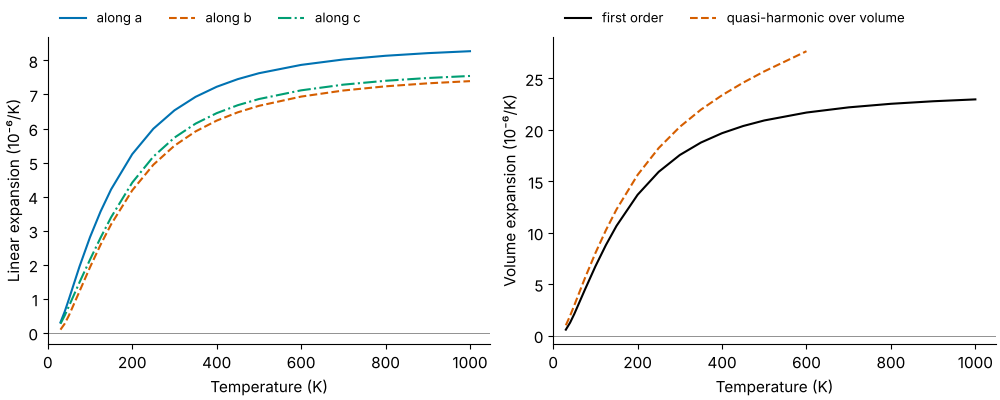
The coefficients of thermal expansion of F2, along the conventional cell's axes to first order (left) and of its volume (right). The quasi-harmonic curve ends where its least free energy leaves the volumes in the fit, or at 1,000 K.

#### The quasi-harmonic approximation over volume

At each of these volumes the cell's shape and the atoms were relaxed in the static potential, and the phonons were calculated again. Energies are in meV per atom, the static one being measured from the static minimum.

| Change (%) | Volume (Å³/atom) | Static energy | Static pressure (GPa) | Lowest mode (THz) | Mean (THz) | Phonons' free energy at 0 K | 300 K | 600 K | 900 K | In the fit |
| --- | --- | --- | --- | --- | --- | --- | --- | --- | --- | --- |
| −3.5 | 10.248 | 5.51 | 4.902 | 0.46 | 13.524 | 83.89 | 63.68 | −7.10 | −113.09 | yes |
| −2.0 | 10.407 | 1.74 | 2.690 | 0.47 | 13.384 | 83.03 | 62.57 | −8.84 | −115.55 | yes |
| −1.0 | 10.514 | 0.42 | 1.287 | 0.47 | 13.293 | 82.46 | 61.79 | −10.07 | −117.30 | yes |
| 0.0 | 10.620 | 0.00 | 0.000 | 0.47 | 13.202 | 81.90 | 61.00 | −11.35 | −119.12 | yes |
| 1.0 | 10.726 | 0.40 | −1.196 | 0.48 | 13.114 | 81.35 | 60.20 | −12.67 | −121.00 | yes |
| 2.0 | 10.832 | 1.56 | −2.251 | 0.46 | 13.032 | 80.85 | 59.43 | −13.95 | −122.85 | yes |
| 3.5 | 10.992 | 4.33 | −3.117 | 0.37 | 12.962 | 80.41 | 58.66 | −15.25 | −124.73 | no |
| 5.0 | 11.151 | 7.67 | −3.576 | 0.33 | 12.917 | 80.13 | 58.21 | −16.02 | −125.83 | no |
| 7.0 | 11.363 | 12.85 | −4.205 | 0.31 | 12.855 | 79.74 | 57.63 | −16.98 | −127.21 | no |
| 9.5 | 11.629 | 20.29 | −4.642 | 0.11 | 12.797 | 79.39 | 56.95 | −18.17 | −128.95 | no |

Modes that are imaginary or under 0.1 THz are left out of the sums, and take their entropy with them. So the fit uses the longest run of volumes round the static one in which a real lowest mode keeps a third of its frequency, the share that is left out changes by under 0.05%, the cell relaxed, and the results lie on smooth curves.

The static energy is fitted by a third-order Birch–Murnaghan curve, which gives the calculated pressures within 0.07 GPa, and the phonons' free energy by a parabola, which misses it at 300 K by at most 0.017 meV per atom. Their sum F is least at the equilibrium volume. There B = V·∂²F/∂V², α = (∂s/∂V)/B with s the entropy, and Cp = Cv + T·V·B·α².

| T (K) | Volume (Å³/atom) | B (GPa) | α volume (10⁻⁶/K) | The same to first order | Cp (J/(K mol of atoms)) |
| --- | --- | --- | --- | --- | --- |
| 0 | 10.6916 | 120.1 | 0.0 | 0.0 | 0.000 |
| 50 | 10.6921 | 119.9 | 2.9 | 2.1 | 1.810 |
| 75 | 10.6933 | 119.5 | 5.6 | 4.4 | 3.870 |
| 100 | 10.6950 | 119.0 | 8.0 | 6.7 | 5.978 |
| 125 | 10.6975 | 118.4 | 10.3 | 8.8 | 7.996 |
| 150 | 10.7006 | 117.8 | 12.3 | 10.7 | 9.871 |
| 200 | 10.7080 | 116.5 | 15.6 | 13.7 | 13.081 |
| 250 | 10.7171 | 115.1 | 18.2 | 15.9 | 15.573 |
| 300 | 10.7274 | 113.6 | 20.3 | 17.6 | 17.471 |
| 350 | 10.7388 | 112.1 | 22.0 | 18.8 | 18.920 |
| 400 | 10.7509 | 110.6 | 23.4 | 19.7 | 20.038 |
| 450 | 10.7639 | 109.0 | 24.6 | 20.4 | 20.914 |
| 500 | 10.7775 | 107.4 | 25.7 | 20.9 | 21.612 |
| 600 | 10.8063 | 104.1 | 27.7 | 21.7 | 22.639 |

By 700 K the least free energy has left the volumes in the fit, and no value is given.

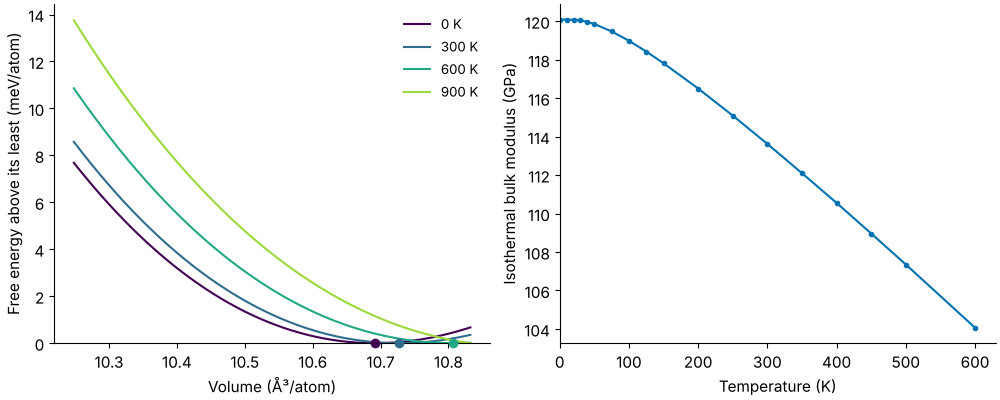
The fitted quasi-harmonic free energy of F2 against volume, each curve measured from its own lowest value, with a dot on each minimum that lies inside the range (left). The bulk modulus is the curvature at the minimum (right).

#### Error bars

The first-order calculation was repeated with a supercell of 1560 atoms, a mesh of 6×4×4 and strains of ±1.0%. Its lowest mode is 0.65 THz. At 300 K the two runs give the following.

| Run | α along a (10⁻⁶/K) | along b | along c | α volume | γ = αBV/Cv | Static B (GPa) | Cp (J/(K mol of atoms)) | Entropy (J/(K mol of atoms)) |
| --- | --- | --- | --- | --- | --- | --- | --- | --- |
| Main | 6.53 | 5.50 | 5.73 | 17.56 | 0.82 | 125.87 | 17.39 | 15.79 |
| Repeated | 6.00 | 5.33 | 5.20 | 16.41 | 0.76 | 124.57 | 17.38 | 15.79 |

The fit over volume was repeated without an outer volume.

| Fit | B (GPa) | α volume (10⁻⁶/K) |
| --- | --- | --- |
| All volumes | 113.62 | 20.30 |
| Without the smallest | 113.76 | 20.07 |

The potential was tested against r²SCAN+rVV10 (with 2 of the cell's spins up and 4 down, and U = 2.30 eV on Cr and 1.20 eV on Ru, from the calculation of U) in a cell of 60 atoms of F2, at rest and with every atom moved at random by about 0.06 Å along each axis, one way and then the opposite way. The part of the forces that changes sign is harmonic, and the part that keeps its sign is anharmonic.

| Part | DFT's rms force (eV/Å) | The potential's over DFT's, by least squares | Rms miss |
| --- | --- | --- | --- |
| Harmonic | 1.9386 | 1.00 | 5% |
| Anharmonic | 0.5278 | 1.00 | 14% |

Scaling each set of constants to match DFT gives a further row. The expansion goes as the cubic constants over the square of the harmonic ones, γ as their plain ratio, B as the harmonic ones, and the entropy as −1.5R times their logarithm.

| Value | Source | Arithmetic | Change |
| --- | --- | --- | --- |
| Volume expansion, first order (10⁻⁶/K) | supercell, mesh and strain | 16.41 − 17.56 | −1.15 |
| Volume expansion, first order (10⁻⁶/K) | the two theories | 20.30 − 17.56 | 2.74 |
| Volume expansion, first order (10⁻⁶/K) | the overall force ratio to DFT | 17.56 × (1.00²/1.00 − 1) | 0.00 |
| Volume expansion, quasi-harmonic over volume (10⁻⁶/K) | the two theories | 17.56 − 20.30 | −2.74 |
| Volume expansion, quasi-harmonic over volume (10⁻⁶/K) | the fit's range | 20.07 − 20.30 | −0.23 |
| Volume expansion, quasi-harmonic over volume (10⁻⁶/K) | the overall force ratio to DFT | 20.30 × (1.00²/1.00 − 1) | 0.00 |
| Grüneisen parameter, αBV/Cv | supercell, mesh and strain | 0.76 − 0.82 | −0.06 |
| Grüneisen parameter, αBV/Cv | the two theories | 2.74 × 0.0465, which is BV/Cv in 10⁶ K | 0.13 |
| Grüneisen parameter, αBV/Cv | the overall force ratio to DFT | 0.82 × (1.00/1.00 − 1) | 0.00 |
| Cp (J/(K mol of atoms)) | supercell, mesh and strain | 17.38 − 17.39 | −0.01 |
| Cp (J/(K mol of atoms)) | the expansion's bar | 2 × 2.97/17.56 × 0.08, which is Cp − Cv | 0.03 |
| Vibrational entropy (J/(K mol of atoms)) | supercell, mesh and strain | 15.79 − 15.79 | 0.00 |
| Vibrational entropy (J/(K mol of atoms)) | the overall force ratio to DFT | 1.5R × ln 1.00 | 0.00 |
| Static bulk modulus (GPa) | supercell, mesh and strain | 124.57 − 125.87 | −1.30 |
| Static bulk modulus (GPa) | the overall force ratio to DFT | 125.87 × (1/1.00 − 1) | 0.00 |
| Bulk modulus, quasi-harmonic over volume (GPa) | the fit's range | 113.76 − 113.62 | 0.14 |
| Bulk modulus, quasi-harmonic over volume (GPa) | the overall force ratio to DFT | 113.62 × (1/1.00 − 1) | 0.00 |

A value's bar is the root of the sum of the squares of its changes, and at least one in the last place that is printed.

### The polymorph's values

| At 300 K | Value | Error bar | The bar covers |
| --- | --- | --- | --- |
| Volume expansion, first order (10⁻⁶/K) | 17.6 | ±3.0 | supercell, mesh and strain; the two theories; the overall force ratio to DFT |
| Volume expansion, quasi-harmonic over volume (10⁻⁶/K) | 20.3 | ±2.7 | the two theories; the fit's range; the overall force ratio to DFT |
| Grüneisen parameter, αBV/Cv | 0.82 | ±0.14 | supercell, mesh and strain; the two theories; the overall force ratio to DFT |
| Cp (J/(K mol of atoms)) | 17.39 | ±0.03 | supercell, mesh and strain; the expansion's bar |
| Vibrational entropy (J/(K mol of atoms)) | 15.79 | ±0.01 | supercell, mesh and strain; the overall force ratio to DFT |
| Static bulk modulus (GPa) | 125.9 | ±1.3 | supercell, mesh and strain; the overall force ratio to DFT |
| Bulk modulus, quasi-harmonic over volume (GPa) | 113.6 | ±0.1 | the fit's range; the overall force ratio to DFT |
| Cp (J/(g K)) | 0.435 | ±0.001 | supercell, mesh and strain; the expansion's bar |
| Debye temperature of the hot limit, from the mean square frequency (K) | 948 | not calculated | nothing |

The linear expansion of F2 at 300 K, to first order and in 10⁻⁶/K, is:

| Run | Along a | Along b | Along c | Least principal value | Middle | Greatest |
| --- | --- | --- | --- | --- | --- | --- |
| Main | 6.5 | 5.5 | 5.7 | 0.4 | 6.1 | 11.1 |
| Repeated with other settings | 6.0 | 5.3 | 5.2 | 0.9 | 5.9 | 9.6 |

No bar covers anharmonicity beyond the quasi-harmonic level or the functional's error. The test against DFT enters only as overall ratios of the forces in a fixed cell, and strains nothing, so the potential's error can be far over these bars, most of all in the bulk modulus. The potential has no spins, so magnetic order, its heat capacity and its coupling to the lattice are left out. No separate long-range electric term is added to the phonons, so the splitting of longitudinal from transverse optical modes is missing at Γ and rough near it. Values above room temperature assume that the phase survives.

## Thermal conductivity of the lattice of polymorph F2

The phonons here are calculated in the learned interatomic potential that was used for the structure search.

Phonons carry heat in two ways. Each mode travels as a particle until it is scattered, which gives κ = Σ c·v·v·τ/V from its heat capacity c, group velocity v and lifetime τ. Where branches lie closer together than their widths, heat also passes between them like a wave. That second part, the coherence, comes from the terms of the Green–Kubo formula that join two different branches at one wave vector, each weighted by a Lorentzian of their difference in frequency with the sum of their widths. It is negligible in simple crystals, but its share grows with temperature, and it can dominate in large or soft cells. Both need the modes' widths, and so the cubic part of the energy.

Polymorph F2 is an ensemble of orderings, and the values are those of ordering F2-1 (P1, 60 atoms) alone. It stands for 97% of the weight at 300 K, which is its own and that of any other orderings that weren't calculated and are assigned to it. It is periodic, so disorder among the sites isn't included.

### Polymorph F2

The structure (60 atoms in the primitive cell) is at rest in the potential, and its harmonic constants come from a supercell of 3540 atoms.

#### How anharmonic it is

Six supercells were drawn at each temperature from the harmonic phonons' own distribution of displacements, with zero-point motion and without modes under 0.3 THz. The measure is the rms of the force that the harmonic constants miss, over the rms of the whole force. The test's supercell is smaller than the phonons', and has harmonic constants of its own. Perturbation theory is taken here to be rough where that passes 0.4.

| T (K) | All atoms | O | P | Cr | Ga | Ru |
| --- | --- | --- | --- | --- | --- | --- |
| 100 | 0.167 | 0.161 | 0.167 | 0.171 | 0.225 | 0.169 |
| 300 | 0.193 | 0.190 | 0.186 | 0.200 | 0.252 | 0.193 |
| 600 | 0.248 | 0.242 | 0.220 | 0.269 | 0.305 | 0.268 |

#### Third-order force constants

Each atom of the primitive cell was moved by ±0.03 Å along each axis, together with each atom within 4.83 Å of it, in a supercell of 180 atoms. That took 95,904 supercells. From the force F on a third atom, Φ = −[F(+,+) − F(+,−) − F(−,+) + F(−,−)]/(4h²), where h is the step. The constants were kept for the 56,652 ordered sets of three atoms, the first in the primitive cell, that all lie within that range of one another. They should not depend on the order of the three, and averaging over the orders changed them by 0.34%. They should also sum to zero over any one atom, since moving the whole crystal costs nothing. The cut-off breaks that rule slightly, and restoring it changed them by 1.55%.

#### Widths

A mode decays into two others, or merges with one, at a rate given by the golden rule, and its width is that rate over 2π. The sum runs over a mesh of 64 wave vectors, of which 36 are distinct, with tetrahedra for the conservation of energy. Natural isotopes add a width that doesn't depend on temperature. Widths here are full widths in THz, and a lifetime is τ = 1/(2π × width). These are the optical modes at Γ. The rule fails for a mode that is wider than its frequency, and overstates the isotopes' width in a flat branch. No separate long-range electric term is added to the phonons, so the splitting of longitudinal from transverse optical modes is missing at Γ and rough near it.

| Mode | THz | Width at 100 K | 300 K | 600 K | From isotopes | Lifetime at 300 K (ps) |
| --- | --- | --- | --- | --- | --- | --- |
| 4 | 2.60 | 0.0091 | 0.0448 | 0.0964 | 0.0004 | 3.52 |
| 5 | 2.75 | 0.0262 | 0.1225 | 0.2601 | 0.0005 | 1.29 |
| 6 | 3.09 | 0.0076 | 0.0367 | 0.0787 | 0.0006 | 4.27 |
| 7 | 3.31 | 0.0212 | 0.1009 | 0.2147 | 0.0007 | 1.57 |
| 8 | 3.37 | 0.0134 | 0.0600 | 0.1275 | 0.0004 | 2.64 |
| 9 | 3.54 | 0.0139 | 0.0697 | 0.1505 | 0.0008 | 2.26 |
| 10 | 3.61 | 0.0124 | 0.0576 | 0.1237 | 0.0013 | 2.70 |
| 11 | 3.76 | 0.0138 | 0.0676 | 0.1453 | 0.0008 | 2.33 |
| 12 | 3.80 | 0.0055 | 0.0301 | 0.0673 | 0.0011 | 5.10 |
| 13 | 3.89 | 0.0304 | 0.1413 | 0.2992 | 0.0013 | 1.12 |
| 14 | 4.10 | 0.0149 | 0.0711 | 0.1525 | 0.0026 | 2.16 |
| 15 | 4.14 | 0.0212 | 0.1000 | 0.2132 | 0.0008 | 1.58 |
| 16 | 4.17 | 0.0098 | 0.0494 | 0.1071 | 0.0009 | 3.16 |
| 17 | 4.29 | 0.0157 | 0.0816 | 0.1800 | 0.0004 | 1.94 |
| 18 | 4.39 | 0.0143 | 0.0654 | 0.1402 | 0.0006 | 2.41 |
| 19 | 4.54 | 0.0075 | 0.0384 | 0.0846 | 0.0010 | 4.04 |
| 20 | 4.56 | 0.0103 | 0.0482 | 0.1042 | 0.0017 | 3.19 |
| 21 | 4.78 | 0.0111 | 0.0537 | 0.1175 | 0.0011 | 2.91 |
| 22 | 4.85 | 0.0091 | 0.0434 | 0.0946 | 0.0009 | 3.59 |
| 23 | 4.99 | 0.0088 | 0.0413 | 0.0892 | 0.0027 | 3.62 |
| 24 | 5.05 | 0.0094 | 0.0464 | 0.1028 | 0.0028 | 3.24 |
| 25 | 5.07 | 0.0098 | 0.0480 | 0.1049 | 0.0015 | 3.22 |
| 26 | 5.12 | 0.0074 | 0.0356 | 0.0778 | 0.0009 | 4.37 |
| 27 | 5.28 | 0.0179 | 0.0711 | 0.1510 | 0.0014 | 2.19 |
| 28 | 5.30 | 0.0152 | 0.0630 | 0.1351 | 0.0018 | 2.46 |
| 29 | 5.45 | 0.0220 | 0.0895 | 0.1906 | 0.0022 | 1.73 |
| 30 | 5.47 | 0.0137 | 0.0585 | 0.1256 | 0.0021 | 2.63 |
| 31 | 5.54 | 0.0133 | 0.0583 | 0.1259 | 0.0020 | 2.64 |
| 32 | 5.65 | 0.0135 | 0.0593 | 0.1290 | 0.0023 | 2.58 |
| 33 | 5.69 | 0.0110 | 0.0489 | 0.1059 | 0.0017 | 3.14 |
| 34 | 5.86 | 0.0095 | 0.0438 | 0.0956 | 0.0019 | 3.48 |
| 35 | 5.93 | 0.0151 | 0.0641 | 0.1369 | 0.0038 | 2.34 |
| 36 | 6.08 | 0.0287 | 0.0987 | 0.2058 | 0.0021 | 1.58 |
| 37 | 6.11 | 0.0217 | 0.0776 | 0.1641 | 0.0017 | 2.01 |
| 38 | 6.23 | 0.0170 | 0.0664 | 0.1416 | 0.0039 | 2.26 |
| 39 | 6.36 | 0.0211 | 0.0786 | 0.1659 | 0.0009 | 2.00 |
| 40 | 6.42 | 0.0156 | 0.0625 | 0.1352 | 0.0030 | 2.43 |
| 41 | 6.52 | 0.0201 | 0.0757 | 0.1616 | 0.0012 | 2.07 |
| 42 | 6.55 | 0.0208 | 0.0785 | 0.1682 | 0.0028 | 1.96 |
| 43 | 6.62 | 0.0196 | 0.0703 | 0.1487 | 0.0019 | 2.20 |
| 44 | 6.68 | 0.0213 | 0.0809 | 0.1721 | 0.0019 | 1.92 |
| 45 | 6.92 | 0.0464 | 0.1432 | 0.2950 | 0.0008 | 1.11 |
| 46 | 6.99 | 0.0284 | 0.0971 | 0.2054 | 0.0048 | 1.56 |
| 47 | 7.11 | 0.0186 | 0.0712 | 0.1529 | 0.0030 | 2.14 |
| 48 | 7.24 | 0.0455 | 0.1402 | 0.2892 | 0.0040 | 1.10 |
| 49 | 7.29 | 0.1135 | 0.3116 | 0.6252 | 0.0009 | 0.509 |
| 50 | 7.36 | 0.0234 | 0.0813 | 0.1713 | 0.0018 | 1.92 |
| 51 | 7.49 | 0.0223 | 0.0799 | 0.1691 | 0.0023 | 1.94 |
| 52 | 7.65 | 0.0486 | 0.1489 | 0.3064 | 0.0020 | 1.06 |
| 53 | 7.68 | 0.0325 | 0.1008 | 0.2082 | 0.0035 | 1.53 |
| 54 | 7.81 | 0.0597 | 0.1725 | 0.3515 | 0.0021 | 0.911 |
| 55 | 7.92 | 0.0308 | 0.1038 | 0.2205 | 0.0028 | 1.49 |
| 56 | 7.97 | 0.0370 | 0.1361 | 0.2903 | 0.0021 | 1.15 |
| 57 | 8.10 | 0.0355 | 0.1113 | 0.2322 | 0.0041 | 1.38 |
| 58 | 8.15 | 0.0508 | 0.1554 | 0.3226 | 0.0019 | 1.01 |
| 59 | 8.36 | 0.0248 | 0.0913 | 0.1949 | 0.0020 | 1.71 |
| 60 | 8.44 | 0.0240 | 0.0880 | 0.1901 | 0.0029 | 1.75 |
| 61 | 8.51 | 0.0483 | 0.1553 | 0.3241 | 0.0032 | 1.00 |
| 62 | 8.54 | 0.0342 | 0.1211 | 0.2575 | 0.0031 | 1.28 |
| 63 | 8.63 | 0.0347 | 0.1192 | 0.2521 | 0.0026 | 1.31 |
| 64 | 8.73 | 0.0381 | 0.1291 | 0.2731 | 0.0026 | 1.21 |
| 65 | 8.88 | 0.0303 | 0.1071 | 0.2285 | 0.0026 | 1.45 |
| 66 | 9.04 | 0.0271 | 0.1168 | 0.2611 | 0.0012 | 1.35 |
| 67 | 9.08 | 0.0589 | 0.1948 | 0.4116 | 0.0035 | 0.802 |
| 68 | 9.24 | 0.0395 | 0.1503 | 0.3268 | 0.0041 | 1.03 |
| 69 | 9.35 | 0.0461 | 0.1599 | 0.3440 | 0.0037 | 0.972 |
| 70 | 9.46 | 0.0439 | 0.1624 | 0.3571 | 0.0095 | 0.926 |
| 71 | 9.61 | 0.0251 | 0.0941 | 0.2034 | 0.0010 | 1.67 |
| 72 | 9.65 | 0.0262 | 0.0983 | 0.2130 | 0.0083 | 1.49 |
| 73 | 9.71 | 0.0319 | 0.1113 | 0.2392 | 0.0068 | 1.35 |
| 74 | 9.73 | 0.0365 | 0.1247 | 0.2640 | 0.0076 | 1.20 |
| 75 | 10.05 | 0.0307 | 0.1066 | 0.2295 | 0.0119 | 1.34 |
| 76 | 10.11 | 0.0437 | 0.1358 | 0.2874 | 0.0102 | 1.09 |
| 77 | 10.25 | 0.0351 | 0.1122 | 0.2396 | 0.0071 | 1.33 |
| 78 | 10.36 | 0.0275 | 0.1004 | 0.2278 | 0.0103 | 1.44 |
| 79 | 10.40 | 0.0399 | 0.1435 | 0.3216 | 0.0037 | 1.08 |
| 80 | 10.59 | 0.0471 | 0.1582 | 0.3481 | 0.0004 | 1.00 |
| 81 | 10.71 | 0.0395 | 0.1355 | 0.2983 | 0.0058 | 1.13 |
| 82 | 10.78 | 0.0469 | 0.1663 | 0.3726 | 0.0019 | 0.946 |
| 83 | 10.98 | 0.0384 | 0.1267 | 0.2705 | 0.0053 | 1.21 |
| 84 | 11.15 | 0.0326 | 0.1081 | 0.2292 | 0.0270 | 1.18 |
| 85 | 11.35 | 0.0377 | 0.1191 | 0.2488 | 0.0008 | 1.33 |
| 86 | 11.75 | 0.0582 | 0.1677 | 0.3441 | 0.0261 | 0.821 |
| 87 | 11.86 | 0.0448 | 0.1237 | 0.2520 | 0.0096 | 1.19 |
| 88 | 12.24 | 0.0676 | 0.1768 | 0.3564 | 0.0297 | 0.771 |
| 89 | 12.36 | 0.0544 | 0.1552 | 0.3190 | 0.0002 | 1.02 |
| 90 | 12.69 | 0.0641 | 0.1830 | 0.3755 | 0.0020 | 0.860 |
| 91 | 12.83 | 0.0902 | 0.2259 | 0.4533 | 0.0065 | 0.685 |
| 92 | 12.92 | 0.0458 | 0.1297 | 0.2672 | 0.0015 | 1.21 |
| 93 | 13.13 | 0.0568 | 0.1594 | 0.3305 | 0.0016 | 0.989 |
| 94 | 13.23 | 0.0687 | 0.1871 | 0.3852 | 0.0004 | 0.849 |
| 95 | 13.32 | 0.0488 | 0.1365 | 0.2797 | 0.0005 | 1.16 |
| 96 | 13.56 | 0.0474 | 0.1303 | 0.2669 | 0.0029 | 1.20 |
| 97 | 13.59 | 0.0571 | 0.1521 | 0.3094 | 0.0065 | 1.00 |
| 98 | 13.67 | 0.0445 | 0.1208 | 0.2482 | 0.0029 | 1.29 |
| 99 | 13.89 | 0.0478 | 0.1279 | 0.2630 | 0.0027 | 1.22 |
| 100 | 13.94 | 0.0353 | 0.0942 | 0.1925 | 0.0320 | 1.26 |
| 101 | 14.04 | 0.0505 | 0.1331 | 0.2740 | 0.0061 | 1.14 |
| 102 | 14.17 | 0.0461 | 0.1169 | 0.2352 | 0.0079 | 1.28 |
| 103 | 14.24 | 0.0587 | 0.1769 | 0.3726 | 0.0005 | 0.897 |
| 104 | 14.38 | 0.0677 | 0.1760 | 0.3593 | 0.0072 | 0.869 |
| 105 | 14.51 | 0.0613 | 0.1733 | 0.3676 | 0.0027 | 0.904 |
| 106 | 14.59 | 0.0984 | 0.2302 | 0.4617 | 0.0018 | 0.686 |
| 107 | 14.66 | 0.0763 | 0.1973 | 0.4141 | 0.0055 | 0.785 |
| 108 | 14.70 | 0.0566 | 0.1377 | 0.2797 | 0.0009 | 1.15 |
| 109 | 14.84 | 0.0465 | 0.1444 | 0.3045 | 0.0061 | 1.06 |
| 110 | 14.90 | 0.0440 | 0.1192 | 0.2508 | 0.0125 | 1.21 |
| 111 | 15.00 | 0.0546 | 0.1564 | 0.3579 | 0.0081 | 0.967 |
| 112 | 15.07 | 0.0454 | 0.1132 | 0.2328 | 0.0074 | 1.32 |
| 113 | 15.18 | 0.0474 | 0.1192 | 0.2464 | 0.0031 | 1.30 |
| 114 | 15.23 | 0.0476 | 0.1135 | 0.2260 | 0.0070 | 1.32 |
| 115 | 15.27 | 0.0502 | 0.1226 | 0.2483 | 0.0037 | 1.26 |
| 116 | 15.30 | 0.0535 | 0.1328 | 0.2748 | 0.0074 | 1.14 |
| 117 | 15.49 | 0.0420 | 0.0941 | 0.1846 | 0.0152 | 1.46 |
| 118 | 15.60 | 0.0460 | 0.1086 | 0.2169 | 0.0059 | 1.39 |
| 119 | 15.68 | 0.0421 | 0.1017 | 0.2060 | 0.0147 | 1.37 |
| 120 | 15.73 | 0.0496 | 0.1156 | 0.2303 | 0.0031 | 1.34 |
| 121 | 15.88 | 0.0588 | 0.1340 | 0.2646 | 0.0011 | 1.18 |
| 122 | 15.92 | 0.0595 | 0.1542 | 0.3169 | 0.0094 | 0.973 |
| 123 | 15.98 | 0.0554 | 0.1398 | 0.2807 | 0.0048 | 1.10 |
| 124 | 16.05 | 0.0603 | 0.1469 | 0.2954 | 0.0102 | 1.01 |
| 125 | 16.12 | 0.0435 | 0.1003 | 0.1990 | 0.0277 | 1.24 |
| 126 | 16.21 | 0.0715 | 0.1614 | 0.3162 | 0.0050 | 0.957 |
| 127 | 16.25 | 0.0484 | 0.1134 | 0.2295 | 0.0027 | 1.37 |
| 128 | 16.40 | 0.0517 | 0.1197 | 0.2393 | 0.0076 | 1.25 |
| 129 | 16.48 | 0.0677 | 0.1408 | 0.2728 | 0.0037 | 1.10 |
| 130 | 16.53 | 0.0665 | 0.1427 | 0.2782 | 0.0037 | 1.09 |
| 131 | 16.64 | 0.0772 | 0.1801 | 0.3577 | 0.0035 | 0.867 |
| 132 | 16.76 | 0.0765 | 0.1696 | 0.3385 | 0.0049 | 0.912 |
| 133 | 16.84 | 0.0741 | 0.1592 | 0.3148 | 0.0080 | 0.951 |
| 134 | 16.94 | 0.0617 | 0.1381 | 0.2728 | 0.0106 | 1.07 |
| 135 | 17.03 | 0.0735 | 0.1566 | 0.3121 | 0.0054 | 0.982 |
| 136 | 17.12 | 0.0691 | 0.1353 | 0.2591 | 0.0000 | 1.18 |
| 137 | 17.26 | 0.0777 | 0.1624 | 0.3160 | 0.0175 | 0.885 |
| 138 | 17.40 | 0.0709 | 0.1471 | 0.2863 | 0.0181 | 0.964 |
| 139 | 17.53 | 0.0821 | 0.1700 | 0.3279 | 0.0321 | 0.787 |
| 140 | 17.67 | 0.0946 | 0.1988 | 0.3948 | 0.0051 | 0.781 |
| 141 | 17.83 | 0.1073 | 0.2127 | 0.4053 | 0.0344 | 0.644 |
| 142 | 18.08 | 0.1464 | 0.2822 | 0.5393 | 0.0023 | 0.560 |
| 143 | 18.13 | 0.1605 | 0.3141 | 0.5939 | 0.0036 | 0.501 |
| 144 | 18.34 | 0.1297 | 0.2502 | 0.4860 | 0.0056 | 0.622 |
| 145 | 18.50 | 0.1434 | 0.2731 | 0.5207 | 0.0132 | 0.556 |
| 146 | 18.53 | 0.1517 | 0.2917 | 0.5504 | 0.0155 | 0.518 |
| 147 | 18.67 | 0.1171 | 0.2330 | 0.4620 | 0.0019 | 0.677 |
| 148 | 18.96 | 0.1605 | 0.3082 | 0.5968 | 0.0046 | 0.509 |
| 149 | 19.03 | 0.1444 | 0.2857 | 0.5627 | 0.0087 | 0.541 |
| 150 | 19.18 | 0.1650 | 0.3215 | 0.6208 | 0.0114 | 0.478 |
| 151 | 19.30 | 0.1394 | 0.2612 | 0.4875 | 0.0083 | 0.591 |
| 152 | 19.38 | 0.1111 | 0.2142 | 0.4158 | 0.0101 | 0.710 |
| 153 | 19.50 | 0.1442 | 0.2635 | 0.4962 | 0.0072 | 0.588 |
| 154 | 19.71 | 0.1148 | 0.2115 | 0.3931 | 0.0065 | 0.730 |
| 155 | 19.78 | 0.1436 | 0.2612 | 0.4929 | 0.0020 | 0.605 |
| 156 | 20.03 | 0.1344 | 0.2461 | 0.4716 | 0.0190 | 0.600 |
| 157 | 21.08 | 0.1494 | 0.2587 | 0.4705 | 0.1314 | 0.408 |
| 158 | 21.24 | 0.1497 | 0.2631 | 0.4781 | 0.0196 | 0.563 |
| 159 | 21.29 | 0.1375 | 0.2313 | 0.4178 | 0.0859 | 0.502 |
| 160 | 21.39 | 0.1464 | 0.2467 | 0.4438 | 0.2257 | 0.337 |
| 161 | 22.60 | 0.1536 | 0.2516 | 0.4482 | 0.0351 | 0.555 |
| 162 | 22.88 | 0.1322 | 0.2165 | 0.3852 | 0.1484 | 0.436 |
| 163 | 22.94 | 0.1215 | 0.1969 | 0.3487 | 0.0000 | 0.808 |
| 164 | 23.18 | 0.1523 | 0.2408 | 0.4234 | 0.1550 | 0.402 |
| 165 | 27.07 | 0.4403 | 0.6069 | 1.0190 | 0.2163 | 0.193 |
| 166 | 27.42 | 0.3117 | 0.4310 | 0.7251 | 0.4833 | 0.174 |
| 167 | 28.52 | 0.2889 | 0.3733 | 0.6039 | 0.1554 | 0.301 |
| 168 | 29.01 | 0.1909 | 0.2444 | 0.3933 | the rule fails | none |
| 169 | 29.30 | 0.1921 | 0.2548 | 0.4188 | the rule fails | none |
| 170 | 29.43 | 0.1426 | 0.1993 | 0.3359 | 0.2762 | 0.335 |
| 171 | 29.63 | 0.1050 | 0.1443 | 0.2395 | 0.0433 | 0.848 |
| 172 | 29.72 | 0.2303 | 0.3039 | 0.4957 | 0.1234 | 0.372 |
| 173 | 29.81 | 0.1751 | 0.2546 | 0.4335 | 0.0903 | 0.461 |
| 174 | 29.98 | 0.1142 | 0.1702 | 0.2932 | 0.0000 | 0.935 |
| 175 | 31.64 | 0.1140 | 0.1518 | 0.2461 | 0.0098 | 0.985 |
| 176 | 32.13 | 0.2308 | 0.3400 | 0.5699 | 0.0406 | 0.418 |
| 177 | 33.46 | 0.3893 | 0.4674 | 0.7131 | 0.0025 | 0.339 |
| 178 | 34.78 | 0.1261 | 0.1686 | 0.2680 | 0.5761 | 0.214 |
| 179 | 36.35 | 0.1371 | 0.1690 | 0.2573 | 0.0000 | 0.942 |
| 180 | 37.45 | 0.1232 | 0.1562 | 0.2405 | 0.4014 | 0.285 |

Over the whole mesh at 300 K, with the branches numbered by frequency and the means weighted by heat capacity:

| Branch | Mean THz | Heat capacity (kJ/(m³ K)) | Mean speed (km/s) | Mean width (THz) | Particle conductivity (mW/(m K)) |
| --- | --- | --- | --- | --- | --- |
| 1 | 1.59 | 21.2 | 1.790 | 0.0228 | 368.7 |
| 2 | 1.86 | 21.2 | 2.145 | 0.0233 | 619.7 |
| 3 | 2.20 | 21.1 | 1.723 | 0.0290 | 361.1 |
| 4 | 2.51 | 21.4 | 0.937 | 0.0396 | 40.1 |
| 5 | 2.74 | 21.3 | 0.913 | 0.0450 | 38.0 |
| 6 | 2.93 | 21.3 | 0.807 | 0.0523 | 25.2 |
| 7 | 3.11 | 21.2 | 0.685 | 0.0526 | 16.0 |
| 8 | 3.27 | 21.2 | 0.571 | 0.0643 | 7.8 |
| 9 | 3.43 | 21.1 | 0.586 | 0.0711 | 7.7 |
| 10 | 3.54 | 21.1 | 0.717 | 0.0845 | 10.3 |
| 11 | 3.64 | 21.1 | 0.534 | 0.0859 | 5.8 |
| 12 | 3.75 | 21.0 | 0.514 | 0.0860 | 5.6 |
| 13 | 3.86 | 21.0 | 0.574 | 0.0856 | 8.0 |
| 14 | 3.98 | 21.0 | 0.555 | 0.0757 | 6.9 |
| 15 | 4.10 | 20.9 | 0.515 | 0.0784 | 6.6 |
| 16 | 4.22 | 20.9 | 0.514 | 0.0647 | 6.5 |
| 17 | 4.35 | 20.8 | 0.444 | 0.0572 | 5.6 |
| 18 | 4.46 | 20.8 | 0.542 | 0.0586 | 9.4 |
| 19 | 4.57 | 20.7 | 0.483 | 0.0634 | 6.2 |
| 20 | 4.68 | 20.7 | 0.529 | 0.0607 | 7.7 |
| 21 | 4.80 | 20.6 | 0.518 | 0.0618 | 9.0 |
| 22 | 4.91 | 20.6 | 0.406 | 0.0576 | 5.2 |
| 23 | 4.99 | 20.6 | 0.380 | 0.0632 | 3.3 |
| 24 | 5.08 | 20.5 | 0.497 | 0.0632 | 6.1 |
| 25 | 5.15 | 20.5 | 0.338 | 0.0677 | 2.6 |
| 26 | 5.23 | 20.4 | 0.383 | 0.0667 | 3.1 |
| 27 | 5.32 | 20.4 | 0.423 | 0.0633 | 4.6 |
| 28 | 5.42 | 20.4 | 0.446 | 0.0635 | 4.5 |
| 29 | 5.49 | 20.3 | 0.446 | 0.0667 | 4.7 |
| 30 | 5.56 | 20.3 | 0.447 | 0.0643 | 5.1 |
| 31 | 5.64 | 20.3 | 0.385 | 0.0636 | 3.6 |
| 32 | 5.73 | 20.2 | 0.390 | 0.0627 | 3.5 |
| 33 | 5.81 | 20.2 | 0.408 | 0.0637 | 3.8 |
| 34 | 5.89 | 20.1 | 0.376 | 0.0624 | 3.4 |
| 35 | 5.97 | 20.1 | 0.328 | 0.0650 | 2.5 |
| 36 | 6.05 | 20.1 | 0.415 | 0.0687 | 3.6 |
| 37 | 6.13 | 20.0 | 0.354 | 0.0663 | 2.8 |
| 38 | 6.22 | 20.0 | 0.325 | 0.0685 | 2.3 |
| 39 | 6.30 | 19.9 | 0.404 | 0.0700 | 3.4 |
| 40 | 6.40 | 19.9 | 0.436 | 0.0724 | 3.6 |
| 41 | 6.49 | 19.8 | 0.363 | 0.0795 | 2.5 |
| 42 | 6.58 | 19.8 | 0.262 | 0.0888 | 1.1 |
| 43 | 6.66 | 19.7 | 0.342 | 0.0906 | 1.9 |
| 44 | 6.75 | 19.7 | 0.325 | 0.0976 | 1.7 |
| 45 | 6.84 | 19.6 | 0.381 | 0.1073 | 2.3 |
| 46 | 6.96 | 19.6 | 0.417 | 0.0930 | 2.7 |
| 47 | 7.07 | 19.5 | 0.387 | 0.1075 | 2.1 |
| 48 | 7.16 | 19.4 | 0.350 | 0.1200 | 1.5 |
| 49 | 7.25 | 19.4 | 0.374 | 0.1577 | 1.5 |
| 50 | 7.33 | 19.3 | 0.336 | 0.1651 | 1.1 |
| 51 | 7.42 | 19.3 | 0.377 | 0.1477 | 1.5 |
| 52 | 7.51 | 19.2 | 0.358 | 0.1767 | 1.3 |
| 53 | 7.61 | 19.2 | 0.413 | 0.1286 | 1.9 |
| 54 | 7.71 | 19.1 | 0.402 | 0.1261 | 2.0 |
| 55 | 7.80 | 19.1 | 0.527 | 0.1171 | 3.5 |
| 56 | 7.91 | 19.0 | 0.465 | 0.1164 | 2.8 |
| 57 | 8.01 | 18.9 | 0.365 | 0.1203 | 1.6 |
| 58 | 8.11 | 18.9 | 0.351 | 0.1117 | 1.7 |
| 59 | 8.24 | 18.8 | 0.457 | 0.1171 | 2.6 |
| 60 | 8.33 | 18.7 | 0.417 | 0.1136 | 2.1 |
| 61 | 8.44 | 18.7 | 0.387 | 0.1233 | 1.7 |
| 62 | 8.51 | 18.6 | 0.322 | 0.1212 | 1.3 |
| 63 | 8.60 | 18.6 | 0.356 | 0.1259 | 1.3 |
| 64 | 8.73 | 18.5 | 0.419 | 0.1325 | 1.7 |
| 65 | 8.84 | 18.4 | 0.341 | 0.1426 | 1.2 |
| 66 | 8.96 | 18.3 | 0.434 | 0.1531 | 1.6 |
| 67 | 9.11 | 18.2 | 0.428 | 0.1419 | 1.8 |
| 68 | 9.24 | 18.1 | 0.469 | 0.1387 | 2.4 |
| 69 | 9.36 | 18.0 | 0.346 | 0.1386 | 1.2 |
| 70 | 9.46 | 18.0 | 0.251 | 0.1495 | 0.6 |
| 71 | 9.56 | 17.9 | 0.297 | 0.1405 | 0.8 |
| 72 | 9.64 | 17.8 | 0.223 | 0.1343 | 0.5 |
| 73 | 9.73 | 17.8 | 0.269 | 0.1288 | 0.7 |
| 74 | 9.82 | 17.7 | 0.250 | 0.1352 | 0.6 |
| 75 | 10.03 | 17.6 | 0.216 | 0.1313 | 0.5 |
| 76 | 10.14 | 17.5 | 0.290 | 0.1277 | 0.8 |
| 77 | 10.26 | 17.4 | 0.243 | 0.1376 | 0.5 |
| 78 | 10.37 | 17.3 | 0.282 | 0.1288 | 0.7 |
| 79 | 10.45 | 17.3 | 0.249 | 0.1381 | 0.5 |
| 80 | 10.65 | 17.1 | 0.229 | 0.1515 | 0.4 |
| 81 | 10.73 | 17.0 | 0.197 | 0.1472 | 0.4 |
| 82 | 10.82 | 17.0 | 0.237 | 0.1470 | 0.4 |
| 83 | 11.01 | 16.8 | 0.179 | 0.1420 | 0.3 |
| 84 | 11.15 | 16.7 | 0.115 | 0.1331 | 0.1 |
| 85 | 11.42 | 16.5 | 0.254 | 0.1360 | 0.5 |
| 86 | 11.73 | 16.3 | 0.172 | 0.1642 | 0.2 |
| 87 | 11.94 | 16.1 | 0.262 | 0.1509 | 0.6 |
| 88 | 12.24 | 15.9 | 0.161 | 0.1990 | 0.1 |
| 89 | 12.43 | 15.7 | 0.229 | 0.1559 | 0.4 |
| 90 | 12.65 | 15.6 | 0.307 | 0.1772 | 0.6 |
| 91 | 12.84 | 15.4 | 0.281 | 0.1870 | 0.5 |
| 92 | 13.00 | 15.3 | 0.312 | 0.1655 | 0.6 |
| 93 | 13.17 | 15.2 | 0.199 | 0.1459 | 0.3 |
| 94 | 13.27 | 15.1 | 0.131 | 0.1531 | 0.1 |
| 95 | 13.38 | 15.0 | 0.385 | 0.1525 | 1.2 |
| 96 | 13.52 | 14.9 | 0.235 | 0.1564 | 0.5 |
| 97 | 13.60 | 14.8 | 0.252 | 0.1413 | 0.5 |
| 98 | 13.72 | 14.7 | 0.421 | 0.1437 | 1.4 |
| 99 | 13.85 | 14.6 | 0.292 | 0.1287 | 0.8 |
| 100 | 13.93 | 14.6 | 0.131 | 0.1358 | 0.1 |
| 101 | 14.03 | 14.5 | 0.176 | 0.1427 | 0.2 |
| 102 | 14.17 | 14.4 | 0.312 | 0.1487 | 0.6 |
| 103 | 14.28 | 14.3 | 0.189 | 0.1837 | 0.2 |
| 104 | 14.37 | 14.2 | 0.195 | 0.1707 | 0.2 |
| 105 | 14.45 | 14.1 | 0.236 | 0.1908 | 0.3 |
| 106 | 14.54 | 14.1 | 0.188 | 0.2026 | 0.2 |
| 107 | 14.64 | 14.0 | 0.237 | 0.1800 | 0.3 |
| 108 | 14.74 | 13.9 | 0.180 | 0.1481 | 0.2 |
| 109 | 14.81 | 13.9 | 0.228 | 0.1497 | 0.3 |
| 110 | 14.89 | 13.8 | 0.201 | 0.1435 | 0.3 |
| 111 | 14.99 | 13.7 | 0.201 | 0.1419 | 0.3 |
| 112 | 15.05 | 13.7 | 0.188 | 0.1291 | 0.3 |
| 113 | 15.14 | 13.6 | 0.203 | 0.1297 | 0.3 |
| 114 | 15.22 | 13.5 | 0.233 | 0.1269 | 0.5 |
| 115 | 15.29 | 13.5 | 0.191 | 0.1219 | 0.3 |
| 116 | 15.39 | 13.4 | 0.245 | 0.1228 | 0.4 |
| 117 | 15.49 | 13.3 | 0.223 | 0.1157 | 0.4 |
| 118 | 15.58 | 13.2 | 0.168 | 0.1142 | 0.2 |
| 119 | 15.67 | 13.2 | 0.213 | 0.1145 | 0.4 |
| 120 | 15.75 | 13.1 | 0.156 | 0.1259 | 0.2 |
| 121 | 15.85 | 13.0 | 0.216 | 0.1438 | 0.3 |
| 122 | 15.94 | 12.9 | 0.153 | 0.1333 | 0.2 |
| 123 | 16.00 | 12.9 | 0.135 | 0.1293 | 0.1 |
| 124 | 16.06 | 12.9 | 0.156 | 0.1391 | 0.2 |
| 125 | 16.12 | 12.8 | 0.145 | 0.1419 | 0.1 |
| 126 | 16.21 | 12.7 | 0.208 | 0.1410 | 0.3 |
| 127 | 16.33 | 12.6 | 0.275 | 0.1533 | 0.4 |
| 128 | 16.40 | 12.6 | 0.174 | 0.1458 | 0.2 |
| 129 | 16.50 | 12.5 | 0.129 | 0.1650 | 0.1 |
| 130 | 16.56 | 12.4 | 0.155 | 0.1515 | 0.1 |
| 131 | 16.67 | 12.4 | 0.180 | 0.1702 | 0.2 |
| 132 | 16.77 | 12.3 | 0.180 | 0.1752 | 0.2 |
| 133 | 16.84 | 12.2 | 0.140 | 0.1748 | 0.1 |
| 134 | 16.94 | 12.1 | 0.157 | 0.1664 | 0.1 |
| 135 | 17.05 | 12.1 | 0.179 | 0.1560 | 0.2 |
| 136 | 17.18 | 12.0 | 0.202 | 0.1790 | 0.2 |
| 137 | 17.26 | 11.9 | 0.159 | 0.1918 | 0.1 |
| 138 | 17.39 | 11.8 | 0.238 | 0.1721 | 0.3 |
| 139 | 17.53 | 11.7 | 0.139 | 0.2096 | 0.1 |
| 140 | 17.63 | 11.6 | 0.183 | 0.2355 | 0.1 |
| 141 | 17.86 | 11.4 | 0.164 | 0.2402 | 0.1 |
| 142 | 18.11 | 11.2 | 0.143 | 0.2589 | 0.1 |
| 143 | 18.26 | 11.1 | 0.341 | 0.3084 | 0.3 |
| 144 | 18.36 | 11.1 | 0.285 | 0.3178 | 0.2 |
| 145 | 18.49 | 11.0 | 0.143 | 0.2954 | 0.1 |
| 146 | 18.56 | 10.9 | 0.227 | 0.2835 | 0.1 |
| 147 | 18.72 | 10.8 | 0.246 | 0.2723 | 0.2 |
| 148 | 18.93 | 10.6 | 0.191 | 0.3382 | 0.1 |
| 149 | 19.05 | 10.5 | 0.212 | 0.2736 | 0.1 |
| 150 | 19.16 | 10.4 | 0.225 | 0.2965 | 0.1 |
| 151 | 19.25 | 10.4 | 0.232 | 0.2886 | 0.1 |
| 152 | 19.40 | 10.3 | 0.257 | 0.2492 | 0.2 |
| 153 | 19.50 | 10.2 | 0.324 | 0.2613 | 0.3 |
| 154 | 19.67 | 10.1 | 0.202 | 0.2779 | 0.1 |
| 155 | 19.89 | 9.9 | 0.301 | 0.2629 | 0.2 |
| 156 | 20.06 | 9.8 | 0.210 | 0.2546 | 0.1 |
| 157 | 21.07 | 9.1 | 0.075 | 0.3378 | 0.0 |
| 158 | 21.21 | 9.0 | 0.109 | 0.3095 | 0.0 |
| 159 | 21.29 | 8.9 | 0.131 | 0.2904 | 0.0 |
| 160 | 21.39 | 8.9 | 0.054 | 0.4277 | 0.0 |
| 161 | 22.61 | 8.0 | 0.043 | 0.7378 | 0.0 |
| 162 | 22.89 | 7.9 | 0.095 | 0.3464 | 0.0 |
| 163 | 22.98 | 7.8 | 0.081 | 0.3860 | 0.0 |
| 164 | 23.20 | 7.7 | 0.129 | 0.3389 | 0.0 |
| 165 | 27.08 | 5.5 | 0.020 | 2.3173 | 0.0 |
| 166 | 27.43 | 5.3 | 0.034 | 1.2978 | 0.0 |
| 167 | 28.54 | 4.8 | 0.032 | 1.0040 | 0.0 |
| 168 | 29.02 | 4.6 | 0.039 | the rule fails | 0.0 |
| 169 | 29.31 | 4.5 | 0.030 | the rule fails | 0.0 |
| 170 | 29.44 | 4.4 | 0.053 | 0.5186 | 0.0 |
| 171 | 29.65 | 4.3 | 0.064 | 0.4694 | 0.0 |
| 172 | 29.74 | 4.3 | 0.066 | 0.4643 | 0.0 |
| 173 | 29.80 | 4.3 | 0.060 | 0.5399 | 0.0 |
| 174 | 30.01 | 4.2 | 0.073 | 0.3580 | 0.0 |
| 175 | 31.65 | 3.6 | 0.026 | 1.0278 | 0.0 |
| 176 | 32.10 | 3.4 | 0.120 | 0.5708 | 0.0 |
| 177 | 33.52 | 2.9 | 0.209 | 0.5581 | 0.0 |
| 178 | 34.78 | 2.6 | 0.100 | 0.5737 | 0.0 |
| 179 | 36.39 | 2.2 | 0.157 | 0.4292 | 0.0 |
| 180 | 37.44 | 2.0 | 0.127 | 0.5834 | 0.0 |

The heat capacity comes to 2.71 MJ/(m³ K), and the last column to 1.73 W/(m K). The mean mode moves at 0.37 km/s and has a width of 0.15 THz, against a mean spacing between branches of 37.48/180 = 0.21 THz. Weighted by the particle conductivity, the median speed is 3.14 km/s, the median lifetime 11 ps and the median mean free path 40 nm.

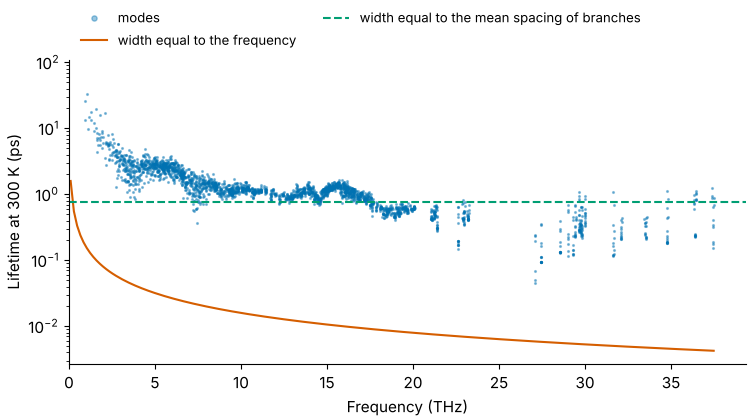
The lifetimes at 300 K of 2,500 modes of F2, picked at random from the mesh's distinct wave vectors. Modes below the dashed line overlap their neighbours, as do some above it where branches crowd. Below the solid line a mode would hardly oscillate, and none of those drawn lies there. The short lifetimes in flat branches from 29.0 THz up are probably artefacts of the rule for isotopes, which fails there.

#### The conductivity

Conductivities are in W/(m K). x, y and z are the Cartesian axes in which the conventional cell's unit vectors are a = (1.000, 0.000, 0.000), b = (−0.355, 0.935, 0.000), c = (−0.175, −0.122, 0.977).

| T (K) | xx | yy | zz | yz | xz | xy | Mean as particles | Mean between branches | Mean in total | Width ÷ frequency, capped at 100%, mean by heat capacity |
| --- | --- | --- | --- | --- | --- | --- | --- | --- | --- | --- |
| 50 | 27.507 | 26.308 | 28.567 | 9.449 | −3.985 | 0.087 | 27.446 | 0.015 | 27.461 | 0.1% |
| 100 | 7.351 | 6.947 | 7.922 | 2.735 | −1.289 | −0.134 | 7.284 | 0.122 | 7.407 | 0.4% |
| 150 | 4.204 | 4.025 | 4.633 | 1.634 | −0.814 | −0.131 | 4.032 | 0.255 | 4.287 | 0.6% |
| 200 | 3.062 | 2.972 | 3.420 | 1.228 | −0.636 | −0.125 | 2.783 | 0.369 | 3.151 | 0.8% |
| 300 | 2.160 | 2.143 | 2.448 | 0.902 | −0.492 | −0.116 | 1.726 | 0.525 | 2.251 | 1.3% |
| 400 | 1.788 | 1.799 | 2.039 | 0.761 | −0.431 | −0.110 | 1.257 | 0.619 | 1.875 | 1.7% |
| 500 | 1.585 | 1.610 | 1.813 | 0.681 | −0.396 | −0.105 | 0.991 | 0.679 | 1.670 | 2.2% |
| 600 | 1.458 | 1.491 | 1.668 | 0.628 | −0.373 | −0.100 | 0.819 | 0.720 | 1.539 | 2.6% |
| 750 | 1.337 | 1.375 | 1.526 | 0.574 | −0.349 | −0.094 | 0.651 | 0.762 | 1.413 | 3.2% |
| 900 | 1.259 | 1.301 | 1.432 | 0.535 | −0.332 | −0.088 | 0.540 | 0.790 | 1.330 | 3.8% |

At 300 K the principal values are 1.31, 2.06 and 3.38, and the terms between branches give 23% of the mean. From 300 to 600 K the mean goes as T to the power −0.55, where particles with a classical heat capacity would give −1. The value at 50 K hangs on few modes, and is the least sure.

With the heat capacity C, the mean conductivity gives the diffusivity κ/C, which sets how fast a change of temperature spreads, and the effusivity √(κC), which sets how much heat a surface takes up.

| T (K) | κ (W/(m K)) | C (MJ/(m³ K)) | Diffusivity (mm²/s) | Effusivity (W √s/(m² K)) |
| --- | --- | --- | --- | --- |
| 100 | 7.41 | 0.925 | 8.00 | 2620 |
| 300 | 2.25 | 2.71 | 0.832 | 2470 |
| 600 | 1.54 | 3.48 | 0.442 | 2320 |

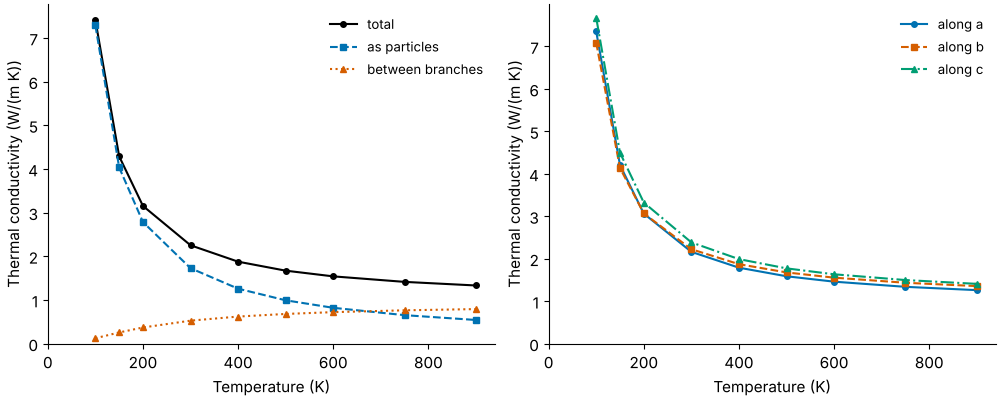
The lattice's thermal conductivity of F2, from the first run (on a mesh, with Lorentzian lines), as the mean over directions with its two parts (left), and in total along the conventional cell's axes (right).

#### Which phonons carry it

| Frequency (THz) | Particle conductivity at 300 K (mW/(m K)) |
| --- | --- |
| 0.00 to 1.87 | 1052.3 |
| 1.87 to 3.75 | 451.6 |
| 3.75 to 5.62 | 107.5 |
| 5.62 to 7.50 | 52.5 |
| 7.50 to 9.37 | 33.0 |
| 9.37 to 11.25 | 8.2 |
| 11.25 to 13.12 | 3.6 |
| 13.12 to 14.99 | 8.0 |
| 14.99 to 16.87 | 5.5 |
| 16.87 to 18.74 | 2.0 |
| 18.74 to 20.62 | 1.6 |
| 20.62 to 22.49 | 0.1 |
| 22.49 to 24.37 | 0.1 |
| 24.37 to 26.24 | 0.0 |
| 26.24 to 28.11 | 0.0 |
| 28.11 to 29.99 | 0.0 |
| 29.99 to 31.86 | 0.0 |
| 31.86 to 33.74 | 0.0 |
| 33.74 to 35.61 | 0.0 |
| 35.61 to 37.49 | 0.0 |

| Mean free path up to (nm) | Share of the particle conductivity |
| --- | --- |
| 0.24 | 0.3% |
| 0.48 | 1.6% |
| 0.96 | 4.4% |
| 1.9 | 10.1% |
| 3.9 | 15.6% |
| 7.7 | 20.1% |
| 15 | 28.8% |
| 31 | 40.9% |
| 62 | 68.5% |

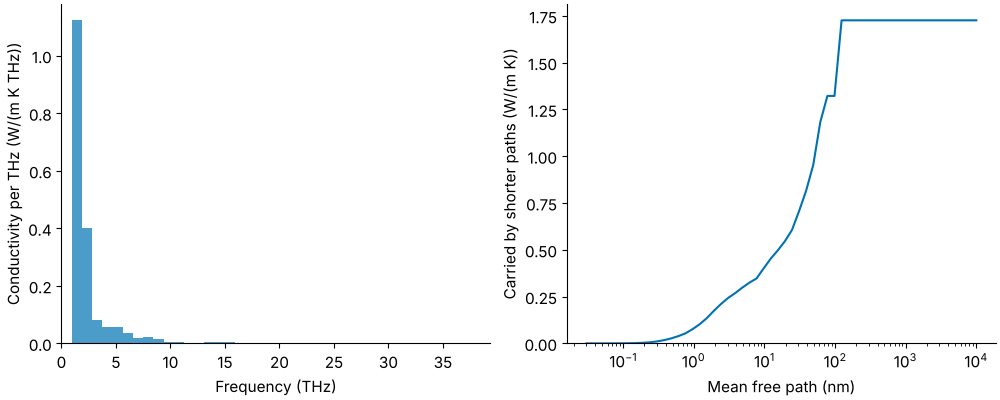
Which phonons of F2 carry the particle part of the conductivity at 300 K, by frequency (left) and accumulated over mean free path (right). Half of it comes from under 1.8 THz, and half from paths shorter than 40 nm.

Walls a distance L apart add a rate of about v/L to each mode. This is the mean conductivity with them, taking the terms between branches as unchanged, beside that of an isotopically pure crystal.

| T (K) | Large crystal | L = 10 nm | L = 30 nm | L = 100 nm | L = 1,000 nm | No isotopes |
| --- | --- | --- | --- | --- | --- | --- |
| 100 | 7.41 | 0.929 | 1.69 | 3.01 | 6.08 | 7.55 |
| 300 | 2.25 | 1.08 | 1.40 | 1.78 | 2.18 | 2.26 |
| 600 | 1.54 | 1.09 | 1.26 | 1.41 | 1.52 | 1.54 |

#### Convergence

At 300 K, as means over directions in W/(m K):

| Run | Wave vectors | Range of the constants (Å) | As particles | Between branches | Total |
| --- | --- | --- | --- | --- | --- |
| Main | 64 | 4.83 | 1.726 | 0.525 | 2.251 |
| Coarser mesh | 27 | 4.83 | 1.376 | 0.512 | 1.887 |
| Coarser mesh and shorter range | 27 | 3.96 | 1.550 | 0.495 | 2.044 |

The bar below also uses the test against r²SCAN+rVV10 that was made for the thermal expansion, in which the potential's harmonic forces were 1.00 times DFT's, and its anharmonic ones 1.00 times.

The runs' differences give an error bar on the mean at 300 K. Where the finer mesh gives more, what a mesh misses is taken to go as its spacing. The particle part goes as the harmonic constants to the power 3.5, over the square of the cubic ones, and the coherence roughly as the root of the harmonic ones. Scaling each set to match DFT's forces gives the last two rows.

| Source | Arithmetic | Change (W/(m K)) |
| --- | --- | --- |
| Mesh, carried on to an endless one | (2.251 − 1.887)/(∛(64/27) − 1) | 1.092 |
| Range of the constants | 2.044 − 1.887 | 0.157 |
| The potential against DFT, in the particle part | 1.726 × (1.00²/1.00^3.5 − 1) | 0.000 |
| The potential against DFT, in the coherence | 0.525 × (1/√1.00 − 1) | 0.000 |

The root of the sum of their squares is 1.103 W/(m K).

A finite mesh misses the longest sound waves, and relaxation times treat collisions that keep the crystal momentum as if they resisted the flow. Both tend to make the value too low, and leaving out four-phonon scattering and defects makes it too high.

### The polymorph's values

At 300 K the mean is 2.3 ± 1.1 W/(m K). That bar is the mean's alone, and covers the mesh and the range of the third-order constants, and the potential's difference from DFT. It doesn't cover the harmonic supercell's size, four-phonon scattering, the shift of frequencies with temperature or defects, which may matter more.

At 300 K F2 conducts 2.16, 2.22 and 2.38 W/(m K) along its conventional axes a, b and c. Half of its particle part comes from mean free paths under 40 nm, and grains of 30 nm would bring the mean down to 1.40 W/(m K).

In F2 a coarser mesh changes the value at 300 K by −16%, so it isn't converged to better than that. The potential has no spins, so magnetic order, its heat capacity and its coupling to the lattice are left out. No separate long-range electric term is added to the phonons, so the splitting of longitudinal from transverse optical modes is missing at Γ and rough near it. The values are for a perfect crystal, and assume that the phase survives at each temperature.



## Powder patterns and thermal motion of polymorph F2

DFT here is VASP in r²SCAN+rVV10.

The phonons here are calculated in the learned interatomic potential that was used for the structure search.

A powder pattern is how a laboratory would recognise the phase. The lines' places follow from the cell by Bragg's law, λ = 2d sin θ, and their strengths from the structure factor F = Σ f·exp(−2π² g·U·g)·exp(2πi g·r), summed over the atoms. Here g is the reciprocal vector of length 1/d, r an atom's place, U its tensor of mean square displacements, and f its scattering strength. For X-rays f starts at the atomic number and falls with sin θ/λ, and for neutrons it's a fixed length, which doesn't grow with the atomic number. Both come from standard tables for neutral, natural atoms. The wavelength is set to λ = 1.5406 Å (copper Kα₁) throughout.

Polymorph F2 is an ensemble of orderings, and the values are those of ordering F2-1 (P1, 60 atoms) alone. It stands for 97% of the weight at 300 K, which is its own and that of any other orderings that weren't calculated and are assigned to it. It is periodic, so disorder among the sites isn't included.

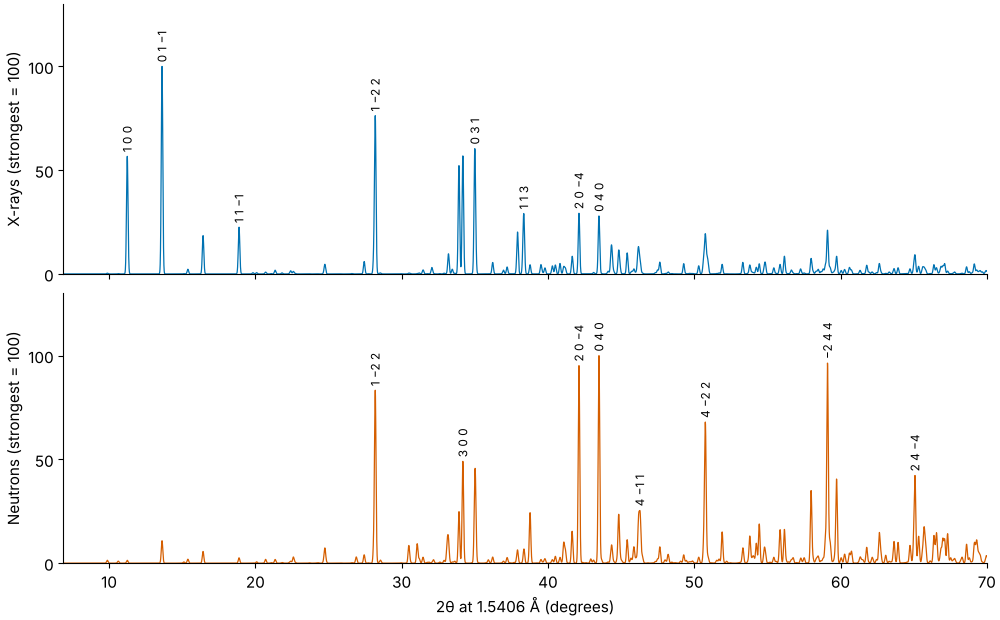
The calculated powder pattern of F2, for X-rays (top) and neutrons (bottom). Lines are given a full width of 0.12°, and some strong peaks are labelled, in the conventional cell of F2, by the reflection that adds the most at their top.

### Polymorph F2

DFT's static cell, in P1, has a = 8.575, b = 8.942 and c = 9.124 Å, with α = 92.6°, β = 100.2° and γ = 110.9°. The thermal strain comes from the learned potential's phonons in twelve strained cells. To first order it is the elastic compliance times Σ E·γ/V, where E is a mode's energy with its zero-point part, γ its Grüneisen tensor and V the volume. At 300 K that gives 0.33%, 0.32% and 0.32% along a, b and c. The cell then has a = 8.604, b = 8.970 and c = 9.152 Å, with α = 92.8°, β = 100.1° and γ = 110.9°, which is 1.0% larger in volume. The fractional coordinates are left as DFT's.

#### Thermal motion

An atom of mass m has U = Σ E·e·e*/(m·ω²), averaged over the mesh's wave vectors and summed over the branches, where E is a mode's energy with its zero-point part and e the atom's part of its eigenvector. These come from the learned potential's harmonic phonons, on a mesh of 6×6×6. A finite mesh misses a little of the longest waves' motion. At 300 K the distinct sites have the following, in Å², with B = 8π²U for the mean.

| Element and Wyckoff letter | x | y | z | Least U | Middle | Greatest | Mean U | B |
| --- | --- | --- | --- | --- | --- | --- | --- | --- |
| O a | 0.8267 | 0.4941 | 0.9311 | 0.0035 | 0.0042 | 0.0057 | 0.0045 | 0.35 |
| O a | 0.8335 | 0.2340 | 0.6929 | 0.0031 | 0.0044 | 0.0067 | 0.0047 | 0.37 |
| O a | 0.7587 | 0.7946 | 0.8722 | 0.0045 | 0.0057 | 0.0101 | 0.0068 | 0.53 |
| O a | 0.3137 | 0.0377 | 0.6208 | 0.0036 | 0.0040 | 0.0053 | 0.0043 | 0.34 |
| O a | 0.2874 | 0.7686 | 0.6798 | 0.0028 | 0.0048 | 0.0061 | 0.0046 | 0.36 |
| O a | 0.3036 | 0.2890 | 0.8701 | 0.0038 | 0.0040 | 0.0049 | 0.0042 | 0.33 |
| O a | 0.0690 | 0.4963 | 0.4989 | 0.0031 | 0.0063 | 0.0077 | 0.0057 | 0.45 |
| O a | 0.9378 | 0.5037 | 0.2360 | 0.0040 | 0.0064 | 0.0129 | 0.0078 | 0.61 |
| O a | 0.9805 | 0.2828 | 0.9780 | 0.0045 | 0.0047 | 0.0091 | 0.0061 | 0.48 |
| O a | 0.5983 | 0.2778 | 0.0260 | 0.0041 | 0.0044 | 0.0075 | 0.0053 | 0.42 |
| O a | 0.7763 | 0.5194 | 0.6253 | 0.0041 | 0.0047 | 0.0091 | 0.0060 | 0.47 |
| O a | 0.5701 | 0.0080 | 0.7726 | 0.0040 | 0.0046 | 0.0059 | 0.0048 | 0.38 |
| O a | 0.4343 | 0.2710 | 0.4578 | 0.0036 | 0.0045 | 0.0056 | 0.0045 | 0.36 |
| O a | 0.4233 | 0.5258 | 0.6920 | 0.0036 | 0.0040 | 0.0050 | 0.0042 | 0.33 |
| O a | 0.3152 | 0.9879 | 0.8844 | 0.0029 | 0.0056 | 0.0083 | 0.0056 | 0.44 |
| O a | 0.1361 | 0.9897 | 0.3293 | 0.0043 | 0.0047 | 0.0063 | 0.0051 | 0.40 |
| O a | 0.1367 | 0.2211 | 0.5975 | 0.0038 | 0.0043 | 0.0061 | 0.0047 | 0.37 |
| O a | 0.0231 | 0.2680 | 0.3002 | 0.0034 | 0.0067 | 0.0098 | 0.0066 | 0.52 |
| O a | 0.8249 | 0.9884 | 0.4361 | 0.0032 | 0.0043 | 0.0060 | 0.0045 | 0.36 |
| O a | 0.8339 | 0.7382 | 0.1958 | 0.0031 | 0.0045 | 0.0066 | 0.0047 | 0.37 |
| O a | 0.7699 | 0.2906 | 0.3784 | 0.0040 | 0.0054 | 0.0108 | 0.0067 | 0.53 |
| O a | 0.3134 | 0.5366 | 0.1155 | 0.0038 | 0.0042 | 0.0058 | 0.0046 | 0.36 |
| O a | 0.2907 | 0.2650 | 0.1714 | 0.0029 | 0.0056 | 0.0083 | 0.0056 | 0.44 |
| O a | 0.3010 | 0.7836 | 0.3717 | 0.0036 | 0.0041 | 0.0047 | 0.0042 | 0.33 |
| O a | 0.0516 | 0.9953 | 0.0097 | 0.0034 | 0.0075 | 0.0106 | 0.0072 | 0.57 |
| O a | 0.9451 | 0.0086 | 0.7406 | 0.0039 | 0.0071 | 0.0157 | 0.0089 | 0.70 |
| O a | 0.9807 | 0.7712 | 0.4908 | 0.0045 | 0.0049 | 0.0090 | 0.0061 | 0.49 |
| O a | 0.5849 | 0.7723 | 0.5246 | 0.0042 | 0.0046 | 0.0068 | 0.0052 | 0.41 |
| O a | 0.7581 | 0.0184 | 0.1209 | 0.0041 | 0.0049 | 0.0116 | 0.0069 | 0.54 |
| O a | 0.5728 | 0.5065 | 0.2674 | 0.0041 | 0.0052 | 0.0064 | 0.0052 | 0.41 |
| O a | 0.4334 | 0.7736 | 0.9585 | 0.0036 | 0.0044 | 0.0057 | 0.0046 | 0.36 |
| O a | 0.4226 | 0.0263 | 0.1952 | 0.0037 | 0.0039 | 0.0051 | 0.0042 | 0.33 |
| O a | 0.3217 | 0.4829 | 0.3780 | 0.0028 | 0.0060 | 0.0089 | 0.0059 | 0.47 |
| O a | 0.1275 | 0.4991 | 0.8137 | 0.0043 | 0.0045 | 0.0064 | 0.0051 | 0.40 |
| O a | 0.1372 | 0.7234 | 0.1012 | 0.0038 | 0.0045 | 0.0063 | 0.0049 | 0.38 |
| O a | 0.0186 | 0.7705 | 0.8123 | 0.0032 | 0.0070 | 0.0094 | 0.0065 | 0.52 |
| P a | 0.3737 | 0.9448 | 0.7496 | 0.0023 | 0.0033 | 0.0038 | 0.0032 | 0.25 |
| P a | 0.9521 | 0.3880 | 0.3547 | 0.0027 | 0.0033 | 0.0048 | 0.0036 | 0.28 |
| P a | 0.3760 | 0.4414 | 0.2413 | 0.0023 | 0.0036 | 0.0041 | 0.0033 | 0.26 |
| P a | 0.9463 | 0.8907 | 0.8599 | 0.0027 | 0.0035 | 0.0054 | 0.0039 | 0.30 |
| Cr a | 0.0637 | 0.2596 | 0.7814 | 0.0027 | 0.0030 | 0.0041 | 0.0033 | 0.26 |
| Cr a | 0.0624 | 0.7560 | 0.2894 | 0.0027 | 0.0031 | 0.0042 | 0.0033 | 0.26 |
| Cr a | 0.0182 | 0.6340 | 0.6457 | 0.0027 | 0.0036 | 0.0058 | 0.0040 | 0.32 |
| Cr a | 0.3518 | 0.6484 | 0.5262 | 0.0025 | 0.0034 | 0.0042 | 0.0034 | 0.27 |
| Ga a | 0.0551 | 0.0070 | 0.5074 | 0.0033 | 0.0037 | 0.0077 | 0.0049 | 0.38 |
| Ga a | 0.9859 | 0.1398 | 0.1212 | 0.0029 | 0.0044 | 0.0107 | 0.0060 | 0.47 |
| Ga a | 0.3704 | 0.1585 | 0.0316 | 0.0027 | 0.0056 | 0.0064 | 0.0049 | 0.39 |
| Ga a | 0.0569 | 0.5180 | 0.9981 | 0.0032 | 0.0038 | 0.0078 | 0.0050 | 0.39 |
| Ru a | 0.6510 | 0.2795 | 0.5654 | 0.0025 | 0.0028 | 0.0039 | 0.0031 | 0.24 |
| Ru a | 0.3939 | 0.0352 | 0.4168 | 0.0022 | 0.0026 | 0.0033 | 0.0027 | 0.21 |
| Ru a | 0.6896 | 0.5121 | 0.0874 | 0.0023 | 0.0032 | 0.0040 | 0.0032 | 0.25 |
| Ru a | 0.6915 | 0.2606 | 0.8444 | 0.0023 | 0.0035 | 0.0041 | 0.0033 | 0.26 |
| Ru a | 0.6530 | 0.5412 | 0.7918 | 0.0028 | 0.0030 | 0.0052 | 0.0037 | 0.29 |
| Ru a | 0.3937 | 0.2866 | 0.6688 | 0.0021 | 0.0025 | 0.0036 | 0.0027 | 0.22 |
| Ru a | 0.6481 | 0.7781 | 0.0655 | 0.0026 | 0.0027 | 0.0036 | 0.0030 | 0.23 |
| Ru a | 0.3951 | 0.5381 | 0.9129 | 0.0022 | 0.0028 | 0.0033 | 0.0027 | 0.22 |
| Ru a | 0.6834 | 0.0069 | 0.5892 | 0.0024 | 0.0031 | 0.0038 | 0.0031 | 0.25 |
| Ru a | 0.6871 | 0.7570 | 0.3467 | 0.0025 | 0.0036 | 0.0045 | 0.0035 | 0.28 |
| Ru a | 0.6512 | 0.0374 | 0.2990 | 0.0029 | 0.0033 | 0.0043 | 0.0035 | 0.27 |
| Ru a | 0.3925 | 0.7861 | 0.1697 | 0.0021 | 0.0026 | 0.0039 | 0.0029 | 0.23 |

| T (K) | Mean U of O | Mean U of P | Mean U of Cr | Mean U of Ga | Mean U of Ru |
| --- | --- | --- | --- | --- | --- |
| 0 | 0.0027 | 0.0014 | 0.0013 | 0.0015 | 0.0009 |
| 100 | 0.0031 | 0.0018 | 0.0017 | 0.0022 | 0.0013 |
| 200 | 0.0042 | 0.0026 | 0.0025 | 0.0036 | 0.0022 |
| 300 | 0.0055 | 0.0035 | 0.0035 | 0.0052 | 0.0031 |
| 400 | 0.0069 | 0.0044 | 0.0045 | 0.0068 | 0.0041 |
| 600 | 0.0098 | 0.0064 | 0.0066 | 0.0101 | 0.0060 |
| 900 | 0.0144 | 0.0095 | 0.0098 | 0.0151 | 0.0090 |

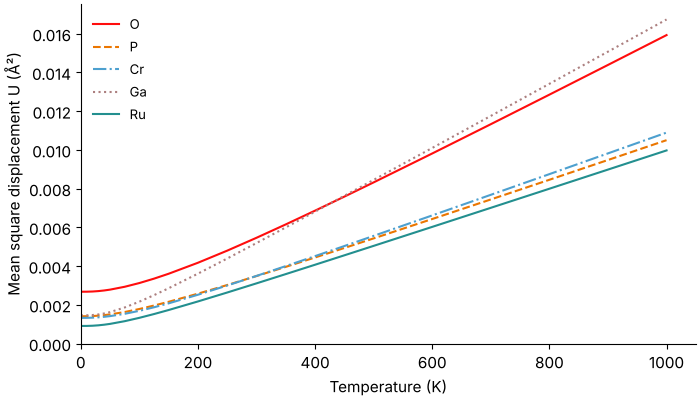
The harmonic mean square displacement along one direction in F2, averaged over directions and over each element's atoms. What remains at 0 K is zero-point motion.

#### The strongest X-ray line, worked through

For 0 1 −1, d = 6.4955 Å, so 2θ = 13.62° and sin θ/λ = 0.0770 per Å. Each element's sum is over its atoms in the calculated cell of 60, and holds their phases and thermal factors.

| Element | f (electrons) | Sum, real part | Imaginary part |
| --- | --- | --- | --- |
| O | 7.54 | 2.070 | 1.454 |
| P | 13.80 | 2.601 | 2.289 |
| Cr | 22.56 | −0.252 | 0.964 |
| Ga | 29.52 | −0.298 | 0.708 |
| Ru | 41.94 | −6.916 | −4.677 |

Adding f times each sum gives |F| = 276.3 electrons. The line's strength is |F|² times the number of equivalent reflections, 2, times the Lorentz and polarisation factor (1 + cos²2θ)/(sin²θ·cos θ) = 139.3. Neutrons have the same form without the factor 1 + cos²2θ.

#### Lines

From 2θ = 3.1° to 70°, 174 distinct reflections reach 1% of the strongest for X-rays or for neutrons. These are the 150 strongest. Reflections that overlap are listed apart.

| h k l | d (Å) | 2θ (°) | Equivalents | X-ray F (electrons) | X-ray strength (strongest = 100) | Neutron F (fm) | Neutron strength (strongest = 100) |
| --- | --- | --- | --- | --- | --- | --- | --- |
| 0 0 1 | 8.9437 | 9.88 | 2 | 12.0 | 0.4 | 6.9 | 1.4 |
| 1 0 0 | 7.8626 | 11.24 | 2 | 171.2 | 56.6 | 7.8 | 1.4 |
| 0 1 −1 | 6.4955 | 13.62 | 2 | 276.3 | 100.0 | 26.7 | 11.0 |
| 0 1 1 | 5.7531 | 15.39 | 2 | 47.0 | 2.3 | 12.6 | 1.9 |
| 1 −1 1 | 5.3924 | 16.43 | 2 | 143.6 | 18.4 | 23.1 | 5.7 |
| 1 1 −1 | 4.6951 | 18.89 | 2 | 183.1 | 22.5 | 17.9 | 2.6 |
| 1 0 −2 | 4.2871 | 20.70 | 2 | 40.0 | 0.9 | 16.5 | 1.8 |
| 0 2 0 | 4.1587 | 21.35 | 2 | 54.4 | 1.5 | 14.2 | 1.3 |
| 2 0 0 | 3.9313 | 22.60 | 2 | 51.1 | 1.2 | 22.9 | 3.0 |
| 2 −1 1 | 3.5937 | 24.75 | 2 | 108.6 | 4.5 | 37.8 | 6.9 |
| 2 0 −2 | 3.3119 | 26.90 | 2 | 12.5 | 0.1 | 27.2 | 3.0 |
| 0 2 −2 | 3.2478 | 27.44 | 2 | 137.5 | 5.8 | 31.4 | 3.9 |
| 2 1 −1 | 3.1722 | 28.11 | 2 | 173.1 | 8.8 | 51.5 | 10.0 |
| 1 −2 2 | 3.1622 | 28.20 | 2 | 506.1 | 74.4 | 148.3 | 82.5 |
| −1 2 2 | 3.1233 | 28.56 | 2 | 38.1 | 0.4 | 19.5 | 1.4 |
| −2 2 2 | 2.9295 | 30.49 | 2 | 37.9 | 0.4 | 51.2 | 8.5 |
| 0 2 2 | 2.8766 | 31.06 | 2 | 19.1 | 0.1 | 52.4 | 8.6 |
| 1 2 −2 | 2.8635 | 31.21 | 2 | 35.2 | 0.3 | 23.4 | 1.7 |
| −1 1 3 | 2.8412 | 31.46 | 2 | 72.6 | 1.2 | 30.7 | 2.9 |
| −1 3 1 | 2.7892 | 32.06 | 2 | 118.5 | 3.1 | 9.9 | 0.3 |
| 2 1 1 | 2.7796 | 32.18 | 2 | 29.2 | 0.2 | 23.7 | 1.6 |
| 0 1 3 | 2.7043 | 33.10 | 2 | 22.4 | 0.1 | 43.1 | 5.2 |
| −2 3 1 | 2.7011 | 33.14 | 2 | 12.4 | 0.0 | 42.8 | 5.1 |
| 2 −2 2 | 2.6962 | 33.20 | 2 | 217.5 | 9.7 | 58.3 | 9.4 |
| 1 −1 3 | 2.6758 | 33.46 | 2 | 106.4 | 2.3 | 14.0 | 0.5 |
| −2 1 3 | 2.6409 | 33.92 | 2 | 517.1 | 52.2 | 97.5 | 25.2 |
| 3 0 0 | 2.6209 | 34.18 | 2 | 544.3 | 56.9 | 138.0 | 49.8 |
| 0 3 1 | 2.5619 | 35.00 | 2 | 543.0 | 53.8 | 106.4 | 28.3 |
| 3 −1 1 | 2.5580 | 35.05 | 2 | 245.2 | 10.9 | 100.2 | 25.1 |
| 3 0 −2 | 2.4979 | 35.92 | 2 | 17.0 | 0.0 | 25.7 | 1.6 |
| −3 2 2 | 2.4778 | 36.23 | 2 | 180.5 | 5.5 | 35.3 | 2.9 |
| 2 1 −3 | 2.4301 | 36.96 | 2 | 106.7 | 1.8 | 20.7 | 1.0 |
| 1 2 2 | 2.4144 | 37.21 | 2 | 144.3 | 3.3 | 34.4 | 2.6 |
| −3 3 1 | 2.3706 | 37.92 | 2 | 362.3 | 20.1 | 53.7 | 6.2 |
| 2 2 −2 | 2.3476 | 38.31 | 2 | 278.5 | 11.6 | 16.6 | 0.6 |
| 1 1 3 | 2.3444 | 38.36 | 2 | 377.6 | 21.2 | 55.6 | 6.6 |
| 3 1 −1 | 2.3203 | 38.78 | 2 | 174.4 | 4.4 | 109.0 | 24.7 |
| 1 0 −4 | 2.2783 | 39.52 | 2 | 178.9 | 4.5 | 29.8 | 1.8 |
| −3 1 3 | 2.2632 | 39.80 | 2 | 145.1 | 2.9 | 32.4 | 2.1 |
| 0 0 4 | 2.2359 | 40.30 | 2 | 169.5 | 3.8 | 28.8 | 1.6 |
| 1 −4 0 | 2.2251 | 40.51 | 2 | 179.9 | 4.3 | 40.8 | 3.2 |
| 2 −4 0 | 2.2086 | 40.83 | 2 | 195.5 | 5.0 | 36.7 | 2.5 |
| 3 −2 2 | 2.1955 | 41.08 | 2 | 161.4 | 3.3 | 70.9 | 9.4 |
| 1 3 1 | 2.1898 | 41.19 | 2 | 144.5 | 2.7 | 57.0 | 6.1 |
| 1 −3 3 | 2.1666 | 41.65 | 2 | 214.3 | 5.7 | 91.6 | 15.3 |
| 0 3 −3 | 2.1652 | 41.68 | 2 | 158.8 | 3.1 | 13.5 | 0.3 |
| 2 0 −4 | 2.1435 | 42.12 | 2 | 491.6 | 29.2 | 232.4 | 96.7 |
| 4 −2 0 | 2.1051 | 42.93 | 2 | 17.8 | 0.0 | 32.5 | 1.8 |
| 0 4 0 | 2.0793 | 43.49 | 2 | 488.5 | 26.9 | 243.1 | 100.0 |
| −2 3 3 | 2.0714 | 43.66 | 2 | 39.5 | 0.2 | 31.5 | 1.7 |
| 1 0 4 | 2.0423 | 44.32 | 2 | 287.3 | 8.9 | 55.4 | 5.0 |
| 3 −4 0 | 2.0395 | 44.38 | 2 | 274.0 | 8.1 | 59.5 | 5.8 |
| 2 −3 3 | 2.0199 | 44.84 | 2 | 315.8 | 10.5 | 119.2 | 22.8 |
| 1 3 −3 | 2.0164 | 44.92 | 2 | 181.5 | 3.4 | 46.7 | 3.5 |
| −4 3 1 | 1.9953 | 45.42 | 2 | 314.9 | 10.1 | 85.4 | 11.4 |
| −1 2 4 | 1.9851 | 45.67 | 2 | 47.4 | 0.2 | 32.4 | 1.6 |
| −2 2 4 | 1.9764 | 45.88 | 2 | 153.3 | 2.3 | 70.6 | 7.7 |
| −2 4 2 | 1.9706 | 46.02 | 2 | 79.8 | 0.6 | 37.8 | 2.2 |
| 4 0 0 | 1.9657 | 46.14 | 2 | 256.8 | 6.5 | 53.9 | 4.4 |
| 2 1 3 | 1.9631 | 46.21 | 2 | 304.6 | 9.1 | 113.0 | 19.5 |
| 4 −1 1 | 1.9590 | 46.31 | 2 | 234.0 | 5.4 | 119.3 | 21.6 |
| −3 3 3 | 1.9530 | 46.46 | 2 | 54.9 | 0.3 | 41.9 | 2.6 |
| 3 2 −2 | 1.9128 | 47.49 | 2 | 142.2 | 1.9 | 37.2 | 2.0 |
| 3 0 −4 | 1.9070 | 47.65 | 2 | 248.3 | 5.6 | 73.8 | 7.9 |
| −3 4 2 | 1.8860 | 48.21 | 2 | 84.5 | 0.6 | 51.5 | 3.8 |
| 1 4 0 | 1.8476 | 49.28 | 2 | 238.6 | 4.8 | 52.9 | 3.8 |
| 4 1 −1 | 1.8123 | 50.31 | 2 | 219.4 | 3.9 | 46.0 | 2.8 |
| 4 −4 0 | 1.8015 | 50.63 | 2 | 238.1 | 4.5 | 53.4 | 3.7 |
| 1 1 −5 | 1.7994 | 50.69 | 2 | 224.8 | 4.0 | 99.4 | 12.9 |
| 3 −3 3 | 1.7975 | 50.75 | 2 | 279.3 | 6.2 | 119.3 | 18.5 |
| 4 −2 2 | 1.7968 | 50.77 | 2 | 374.4 | 11.1 | 187.6 | 45.7 |
| 0 1 −5 | 1.7940 | 50.86 | 2 | 86.9 | 0.6 | 44.8 | 2.6 |
| 2 3 −3 | 1.7934 | 50.88 | 2 | 264.2 | 5.5 | 14.9 | 0.3 |
| 2 0 4 | 1.7908 | 50.95 | 2 | 224.2 | 4.0 | 44.0 | 2.5 |
| 2 −5 1 | 1.7668 | 51.70 | 2 | 80.6 | 0.5 | 38.3 | 1.9 |
| 1 −5 1 | 1.7601 | 51.91 | 2 | 247.6 | 4.6 | 109.9 | 15.1 |
| 2 1 −5 | 1.7167 | 53.32 | 2 | 278.3 | 5.5 | 71.9 | 6.2 |
| 1 3 3 | 1.7153 | 53.37 | 2 | 39.9 | 0.1 | 38.8 | 1.8 |
| 1 −1 5 | 1.7026 | 53.80 | 2 | 247.9 | 4.3 | 105.4 | 13.1 |
| 1 2 4 | 1.6992 | 53.92 | 2 | 105.0 | 0.8 | 35.3 | 1.5 |
| −3 5 1 | 1.6964 | 54.01 | 2 | 80.0 | 0.4 | 46.1 | 2.5 |
| 3 −5 1 | 1.6897 | 54.24 | 2 | 213.1 | 3.1 | 89.8 | 9.4 |
| −5 2 2 | 1.6839 | 54.44 | 2 | 268.4 | 4.9 | 128.3 | 19.1 |
| −5 3 1 | 1.6742 | 54.79 | 2 | 191.7 | 2.5 | 72.1 | 6.0 |
| 0 5 −1 | 1.6722 | 54.86 | 2 | 258.6 | 4.4 | 55.0 | 3.5 |
| 4 0 −4 | 1.6560 | 55.44 | 2 | 211.5 | 2.9 | 49.9 | 2.8 |
| 3 1 3 | 1.6453 | 55.83 | 2 | 169.6 | 1.8 | 60.6 | 4.1 |
| 3 2 2 | 1.6440 | 55.88 | 2 | 224.0 | 3.2 | 109.8 | 13.4 |
| 1 −4 4 | 1.6364 | 56.16 | 2 | 367.2 | 8.5 | 121.8 | 16.4 |
| 1 4 2 | 1.6206 | 56.76 | 2 | 80.3 | 0.4 | 48.8 | 2.6 |
| 2 4 0 | 1.6075 | 57.26 | 2 | 175.5 | 1.9 | 30.0 | 1.0 |
| 2 4 −2 | 1.6067 | 57.30 | 2 | 100.6 | 0.6 | 38.1 | 1.6 |
| 0 5 1 | 1.6009 | 57.52 | 2 | 78.6 | 0.4 | 47.0 | 2.3 |
| −5 1 3 | 1.5891 | 57.99 | 2 | 351.4 | 7.2 | 181.6 | 34.6 |
| 4 2 −2 | 1.5861 | 58.11 | 2 | 146.9 | 1.3 | 43.0 | 1.9 |
| 3 1 −5 | 1.5770 | 58.48 | 2 | 187.6 | 2.0 | 48.4 | 2.4 |
| 4 −3 3 | 1.5689 | 58.81 | 2 | 203.3 | 2.3 | 46.7 | 2.2 |
| 5 −4 0 | 1.5651 | 58.97 | 2 | 161.5 | 1.5 | 40.5 | 1.7 |
| 3 3 −3 | 1.5650 | 58.97 | 2 | 221.9 | 2.8 | 92.9 | 8.8 |
| −2 4 4 | 1.5617 | 59.11 | 2 | 608.9 | 20.8 | 308.6 | 97.1 |
| 2 −1 5 | 1.5588 | 59.23 | 2 | 188.2 | 2.0 | 78.9 | 6.3 |
| 4 −5 1 | 1.5570 | 59.31 | 2 | 202.7 | 2.3 | 86.8 | 7.6 |
| 3 0 4 | 1.5500 | 59.60 | 2 | 158.6 | 1.4 | 46.1 | 2.1 |
| 1 4 −4 | 1.5479 | 59.69 | 2 | 84.1 | 0.4 | 70.8 | 5.0 |
| 3 3 1 | 1.5468 | 59.74 | 2 | 384.9 | 8.1 | 192.2 | 37.1 |
| −3 4 4 | 1.5396 | 60.04 | 2 | 174.5 | 1.7 | 51.3 | 2.6 |
| 1 5 −1 | 1.5344 | 60.27 | 2 | 165.3 | 1.5 | 49.2 | 2.4 |
| −2 3 5 | 1.5266 | 60.61 | 2 | 239.6 | 3.1 | 69.1 | 4.7 |
| 1 0 −6 | 1.5234 | 60.75 | 2 | 162.4 | 1.4 | 75.7 | 5.6 |
| −2 5 3 | 1.5103 | 61.33 | 2 | 172.8 | 1.5 | 42.0 | 1.7 |
| −4 1 5 | 1.5095 | 61.37 | 2 | 67.5 | 0.2 | 38.9 | 1.5 |
| 2 0 −6 | 1.5005 | 61.77 | 2 | 49.2 | 0.1 | 44.5 | 1.9 |
| 5 −2 2 | 1.5002 | 61.79 | 2 | 245.6 | 3.1 | 65.6 | 4.1 |
| 2 −3 5 | 1.4922 | 62.16 | 2 | 128.4 | 0.8 | 49.8 | 2.3 |
| 5 1 −1 | 1.4816 | 62.65 | 2 | 314.9 | 4.9 | 123.3 | 14.2 |
| −5 2 4 | 1.4795 | 62.75 | 2 | 121.5 | 0.7 | 66.7 | 4.2 |
| 3 −6 0 | 1.4724 | 63.09 | 2 | 81.1 | 0.3 | 64.1 | 3.8 |
| 2 3 −5 | 1.4619 | 63.59 | 2 | 87.6 | 0.4 | 39.1 | 1.4 |
| 0 2 −6 | 1.4605 | 63.66 | 2 | 221.6 | 2.3 | 101.8 | 9.5 |
| 1 2 −6 | 1.4549 | 63.94 | 2 | 249.7 | 2.9 | 103.7 | 9.8 |
| 2 −6 2 | 1.4387 | 64.74 | 2 | 215.1 | 2.1 | 87.7 | 6.9 |
| −4 5 3 | 1.4382 | 64.77 | 2 | 79.8 | 0.3 | 41.2 | 1.5 |
| 5 0 −4 | 1.4334 | 65.01 | 2 | 273.1 | 3.4 | 107.2 | 10.2 |
| 2 4 −4 | 1.4318 | 65.10 | 2 | 418.9 | 8.0 | 211.0 | 39.4 |
| 1 −6 2 | 1.4271 | 65.34 | 2 | 273.3 | 3.4 | 115.0 | 11.6 |
| 0 3 5 | 1.4264 | 65.37 | 2 | 64.1 | 0.2 | 40.4 | 1.4 |
| −6 3 1 | 1.4218 | 65.61 | 2 | 250.7 | 2.8 | 76.8 | 5.2 |
| −6 2 2 | 1.4198 | 65.71 | 2 | 176.8 | 1.4 | 125.6 | 13.8 |
| −4 3 5 | 1.4198 | 65.72 | 2 | 151.9 | 1.0 | 51.1 | 2.3 |
| 4 1 −5 | 1.4180 | 65.81 | 2 | 137.5 | 0.8 | 43.0 | 1.6 |
| 1 −2 6 | 1.4177 | 65.82 | 2 | 157.7 | 1.1 | 87.8 | 6.7 |
| −1 2 6 | 1.4071 | 66.38 | 2 | 316.2 | 4.4 | 119.3 | 12.2 |
| 4 −6 0 | 1.4054 | 66.47 | 2 | 59.2 | 0.2 | 60.8 | 3.2 |
| 5 −5 1 | 1.4042 | 66.54 | 2 | 151.4 | 1.0 | 43.0 | 1.6 |
| 3 −6 2 | 1.4037 | 66.57 | 2 | 212.6 | 2.0 | 118.7 | 12.1 |
| 4 1 3 | 1.3980 | 66.87 | 2 | 277.8 | 3.3 | 86.8 | 6.4 |
| 3 4 0 | 1.3957 | 67.00 | 2 | 279.6 | 3.3 | 109.5 | 10.2 |
| −3 6 2 | 1.3934 | 67.12 | 2 | 331.2 | 4.7 | 113.9 | 11.0 |
| 4 2 2 | 1.3898 | 67.32 | 2 | 175.1 | 1.3 | 129.9 | 14.2 |
| 0 6 0 | 1.3862 | 67.52 | 2 | 49.5 | 0.1 | 45.3 | 1.7 |
| 2 5 −1 | 1.3811 | 67.80 | 2 | 148.6 | 0.9 | 48.0 | 1.9 |
| 0 6 −2 | 1.3719 | 68.32 | 2 | 86.8 | 0.3 | 56.4 | 2.6 |
| 5 −3 3 | 1.3666 | 68.62 | 2 | 289.5 | 3.4 | 105.7 | 9.2 |
| 4 3 −3 | 1.3634 | 68.80 | 2 | 160.4 | 1.0 | 55.7 | 2.5 |
| −5 4 4 | 1.3575 | 69.14 | 2 | 344.5 | 4.7 | 99.1 | 8.0 |
| −6 3 3 | 1.3563 | 69.21 | 2 | 57.5 | 0.1 | 64.8 | 3.4 |
| −6 1 3 | 1.3547 | 69.31 | 2 | 205.1 | 1.7 | 107.4 | 9.4 |
| 0 2 6 | 1.3522 | 69.46 | 2 | 141.5 | 0.8 | 65.7 | 3.5 |
| −4 6 2 | 1.3505 | 69.55 | 2 | 191.3 | 1.4 | 65.4 | 3.5 |
| 5 2 −2 | 1.3434 | 69.97 | 2 | 185.0 | 1.3 | 65.7 | 3.5 |

### Limits

Texture, absorption, anomalous scattering and diffuse scattering are left out. Each ordering is periodic, so lines that come only from its order would be weaker, broader or absent in a disordered sample. The neutron pattern is the nuclei's alone, with no magnetic lines. No separate long-range electric term is added to the phonons, so the splitting of longitudinal from transverse optical modes is missing at Γ and rough near it.

## Local structure and the atoms' vibrations of polymorph F2

The phonons here are calculated in the learned interatomic potential that was used for the structure search.

Total scattering and X-ray absorption fine structure see distances between atoms, blurred by vibration. Neighbours tend to move together, so the blur is less than their separate motions would give. For two atoms joined by the unit vector d, the mean square relative displacement is σ² = d·U₁·d + d·U₂·d − 2⟨(d·u₁)(d·u₂)⟩, where U is an atom's own mean square displacement and the last term is summed over all the phonons with their phases.

Polymorph F2 is an ensemble of orderings, and the values are those of ordering F2-1 (P1, 60 atoms) alone. It stands for 97% of the weight at 300 K, which is its own and that of any other orderings that weren't calculated and are assigned to it. It is periodic, so disorder among the sites isn't included.

### Polymorph F2

The phonons are the learned potential's, from a supercell of 3540 atoms and a mesh of 6×6×6 wave vectors. Distances are those of its static structure, with no thermal expansion.

#### Near contacts

Each row is a set of contacts that symmetry makes equal, in the first shell of its two elements. Two elements are listed if their shortest distance is within 1.25 times the larger of their nearest-neighbour distances. A shell ends at the widest gap in their distances that begins within 1.35 times the shortest. σ² is in Å². The last column is the share of the two atoms' separate motion at 300 K that their moving together removes.

| Pair | Length (Å) | In the primitive cell | σ² at 20 K | σ² at 100 K | σ² at 200 K | σ² at 300 K | σ² at 450 K | σ² at 600 K | Correlation |
| --- | --- | --- | --- | --- | --- | --- | --- | --- | --- |
| P–O | 1.476 | 1 | 0.0013 | 0.0013 | 0.0013 | 0.0013 | 0.0014 | 0.0015 | 77% |
| P–O | 1.489 | 1 | 0.0014 | 0.0014 | 0.0014 | 0.0014 | 0.0015 | 0.0016 | 77% |
| P–O | 1.499 | 1 | 0.0014 | 0.0014 | 0.0014 | 0.0014 | 0.0015 | 0.0017 | 82% |
| P–O | 1.515 | 1 | 0.0015 | 0.0015 | 0.0015 | 0.0015 | 0.0016 | 0.0018 | 80% |
| P–O | 1.526 | 1 | 0.0015 | 0.0015 | 0.0016 | 0.0016 | 0.0017 | 0.0019 | 74% |
| P–O | 1.527 | 1 | 0.0015 | 0.0015 | 0.0015 | 0.0016 | 0.0017 | 0.0018 | 72% |
| P–O | 1.544 | 1 | 0.0017 | 0.0017 | 0.0017 | 0.0017 | 0.0019 | 0.0021 | 79% |
| P–O | 1.546 | 1 | 0.0016 | 0.0016 | 0.0016 | 0.0017 | 0.0018 | 0.0020 | 81% |
| P–O | 1.547 | 1 | 0.0016 | 0.0016 | 0.0016 | 0.0017 | 0.0018 | 0.0020 | 78% |
| P–O | 1.547 | 1 | 0.0016 | 0.0016 | 0.0016 | 0.0017 | 0.0018 | 0.0021 | 78% |
| P–O | 1.548 | 1 | 0.0016 | 0.0016 | 0.0017 | 0.0017 | 0.0018 | 0.0021 | 76% |
| P–O | 1.548 | 1 | 0.0016 | 0.0016 | 0.0017 | 0.0017 | 0.0018 | 0.0020 | 79% |
| P–O | 1.549 | 1 | 0.0016 | 0.0016 | 0.0017 | 0.0017 | 0.0018 | 0.0021 | 78% |
| P–O | 1.552 | 1 | 0.0017 | 0.0017 | 0.0017 | 0.0017 | 0.0019 | 0.0021 | 82% |
| P–O | 1.585 | 1 | 0.0018 | 0.0018 | 0.0018 | 0.0019 | 0.0021 | 0.0024 | 75% |
| P–O | 1.587 | 1 | 0.0018 | 0.0018 | 0.0018 | 0.0019 | 0.0021 | 0.0024 | 76% |
| Cr–O | 1.872 | 1 | 0.0019 | 0.0019 | 0.0020 | 0.0022 | 0.0027 | 0.0032 | 61% |
| Cr–O | 1.906 | 1 | 0.0021 | 0.0021 | 0.0022 | 0.0025 | 0.0031 | 0.0038 | 59% |
| Cr–O | 1.911 | 1 | 0.0025 | 0.0026 | 0.0028 | 0.0032 | 0.0040 | 0.0049 | 63% |
| Cr–O | 1.924 | 1 | 0.0022 | 0.0023 | 0.0024 | 0.0028 | 0.0034 | 0.0042 | 53% |
| Cr–O | 1.932 | 1 | 0.0028 | 0.0029 | 0.0031 | 0.0037 | 0.0047 | 0.0059 | 59% |
| Cr–O | 1.939 | 1 | 0.0026 | 0.0026 | 0.0028 | 0.0032 | 0.0040 | 0.0049 | 57% |
| Cr–O | 1.943 | 1 | 0.0023 | 0.0023 | 0.0025 | 0.0029 | 0.0036 | 0.0044 | 51% |
| Cr–O | 1.951 | 1 | 0.0027 | 0.0027 | 0.0029 | 0.0033 | 0.0042 | 0.0052 | 58% |
| Cr–O | 1.968 | 1 | 0.0029 | 0.0030 | 0.0035 | 0.0042 | 0.0055 | 0.0069 | 60% |
| Cr–O | 1.969 | 1 | 0.0028 | 0.0028 | 0.0031 | 0.0036 | 0.0045 | 0.0056 | 55% |
| Cr–O | 1.972 | 1 | 0.0026 | 0.0026 | 0.0028 | 0.0032 | 0.0040 | 0.0049 | 52% |
| Cr–O | 1.973 | 1 | 0.0028 | 0.0028 | 0.0031 | 0.0036 | 0.0046 | 0.0058 | 51% |
| Cr–O | 1.987 | 1 | 0.0025 | 0.0025 | 0.0027 | 0.0031 | 0.0040 | 0.0049 | 50% |
| Cr–O | 1.994 | 1 | 0.0024 | 0.0025 | 0.0027 | 0.0031 | 0.0039 | 0.0048 | 49% |
| Cr–O | 1.994 | 1 | 0.0027 | 0.0028 | 0.0030 | 0.0034 | 0.0044 | 0.0054 | 50% |
| Cr–O | 2.019 | 1 | 0.0031 | 0.0031 | 0.0034 | 0.0041 | 0.0053 | 0.0066 | 48% |
| Cr–O | 2.051 | 1 | 0.0029 | 0.0031 | 0.0036 | 0.0044 | 0.0057 | 0.0073 | 39% |
| Cr–O | 2.073 | 1 | 0.0033 | 0.0033 | 0.0038 | 0.0047 | 0.0062 | 0.0078 | 42% |
| Cr–O | 2.077 | 1 | 0.0033 | 0.0034 | 0.0041 | 0.0051 | 0.0069 | 0.0088 | 38% |
| Cr–O | 2.090 | 1 | 0.0035 | 0.0037 | 0.0043 | 0.0053 | 0.0071 | 0.0090 | 39% |
| Cr–O | 2.096 | 1 | 0.0034 | 0.0035 | 0.0042 | 0.0052 | 0.0070 | 0.0090 | 39% |
| Cr–O | 2.130 | 1 | 0.0034 | 0.0036 | 0.0043 | 0.0054 | 0.0073 | 0.0094 | 40% |
| Cr–O | 2.245 | 1 | 0.0044 | 0.0049 | 0.0066 | 0.0088 | 0.0123 | 0.0160 | 18% |
| Cr–O | 2.269 | 1 | 0.0051 | 0.0060 | 0.0085 | 0.0115 | 0.0164 | 0.0214 | 3% |
| Ga–O | 1.842 | 1 | 0.0019 | 0.0020 | 0.0021 | 0.0024 | 0.0029 | 0.0035 | 62% |
| Ga–O | 1.842 | 1 | 0.0022 | 0.0022 | 0.0023 | 0.0026 | 0.0032 | 0.0039 | 66% |
| Ga–O | 1.849 | 1 | 0.0020 | 0.0020 | 0.0022 | 0.0024 | 0.0030 | 0.0036 | 67% |
| Ga–O | 1.853 | 1 | 0.0022 | 0.0022 | 0.0024 | 0.0027 | 0.0034 | 0.0042 | 74% |
| Ga–O | 1.853 | 1 | 0.0023 | 0.0023 | 0.0026 | 0.0030 | 0.0037 | 0.0046 | 78% |
| Ga–O | 1.857 | 1 | 0.0022 | 0.0022 | 0.0025 | 0.0028 | 0.0035 | 0.0043 | 74% |
| Ga–O | 1.864 | 1 | 0.0023 | 0.0023 | 0.0025 | 0.0028 | 0.0035 | 0.0043 | 64% |
| Ga–O | 1.881 | 1 | 0.0022 | 0.0022 | 0.0025 | 0.0029 | 0.0036 | 0.0045 | 62% |
| Ga–O | 1.883 | 1 | 0.0024 | 0.0025 | 0.0027 | 0.0032 | 0.0040 | 0.0050 | 71% |
| Ga–O | 1.887 | 1 | 0.0023 | 0.0023 | 0.0026 | 0.0030 | 0.0038 | 0.0047 | 57% |
| Ga–O | 1.888 | 1 | 0.0023 | 0.0023 | 0.0025 | 0.0029 | 0.0037 | 0.0045 | 66% |
| Ga–O | 1.891 | 1 | 0.0024 | 0.0025 | 0.0028 | 0.0032 | 0.0041 | 0.0051 | 68% |
| Ga–O | 1.908 | 1 | 0.0023 | 0.0023 | 0.0027 | 0.0031 | 0.0040 | 0.0050 | 55% |
| Ga–O | 1.946 | 1 | 0.0028 | 0.0029 | 0.0033 | 0.0040 | 0.0053 | 0.0067 | 56% |
| Ga–O | 1.951 | 1 | 0.0028 | 0.0029 | 0.0034 | 0.0041 | 0.0054 | 0.0068 | 57% |
| Ga–O | 2.032 | 1 | 0.0036 | 0.0040 | 0.0053 | 0.0069 | 0.0096 | 0.0125 | 34% |
| Ga–O | 2.076 | 1 | 0.0037 | 0.0043 | 0.0060 | 0.0080 | 0.0113 | 0.0147 | 21% |
| Ga–O | 2.196 | 1 | 0.0036 | 0.0039 | 0.0052 | 0.0068 | 0.0094 | 0.0122 | 23% |
| Ga–O | 2.230 | 1 | 0.0038 | 0.0044 | 0.0061 | 0.0082 | 0.0116 | 0.0150 | 16% |
| Ru–O | 1.903 | 1 | 0.0019 | 0.0019 | 0.0020 | 0.0022 | 0.0027 | 0.0032 | 68% |
| Ru–O | 1.907 | 1 | 0.0019 | 0.0019 | 0.0020 | 0.0022 | 0.0026 | 0.0031 | 69% |
| Ru–O | 1.950 | 1 | 0.0019 | 0.0019 | 0.0020 | 0.0022 | 0.0027 | 0.0033 | 69% |
| Ru–O | 1.954 | 1 | 0.0019 | 0.0020 | 0.0021 | 0.0023 | 0.0028 | 0.0034 | 71% |
| Ru–O | 1.958 | 1 | 0.0020 | 0.0020 | 0.0021 | 0.0024 | 0.0029 | 0.0035 | 73% |
| Ru–O | 1.961 | 1 | 0.0019 | 0.0019 | 0.0021 | 0.0023 | 0.0028 | 0.0034 | 67% |
| Ru–O | 1.964 | 1 | 0.0021 | 0.0021 | 0.0023 | 0.0025 | 0.0031 | 0.0038 | 67% |
| Ru–O | 1.970 | 1 | 0.0021 | 0.0021 | 0.0022 | 0.0025 | 0.0031 | 0.0037 | 64% |
| Ru–O | 1.979 | 1 | 0.0022 | 0.0023 | 0.0024 | 0.0027 | 0.0034 | 0.0042 | 63% |
| Ru–O | 1.982 | 1 | 0.0022 | 0.0022 | 0.0023 | 0.0026 | 0.0032 | 0.0040 | 65% |
| Ru–O | 1.985 | 1 | 0.0022 | 0.0022 | 0.0024 | 0.0027 | 0.0033 | 0.0041 | 63% |
| Ru–O | 2.002 | 1 | 0.0024 | 0.0024 | 0.0026 | 0.0030 | 0.0039 | 0.0048 | 59% |
| Ru–O | 2.005 | 1 | 0.0024 | 0.0024 | 0.0026 | 0.0030 | 0.0038 | 0.0047 | 61% |
| Ru–O | 2.014 | 1 | 0.0023 | 0.0023 | 0.0024 | 0.0027 | 0.0034 | 0.0042 | 64% |
| Ru–O | 2.015 | 1 | 0.0022 | 0.0023 | 0.0024 | 0.0028 | 0.0035 | 0.0043 | 60% |
| Ru–O | 2.016 | 1 | 0.0023 | 0.0023 | 0.0025 | 0.0028 | 0.0035 | 0.0043 | 62% |
| Ru–O | 2.022 | 1 | 0.0025 | 0.0026 | 0.0028 | 0.0033 | 0.0042 | 0.0053 | 60% |
| Ru–O | 2.022 | 1 | 0.0023 | 0.0024 | 0.0026 | 0.0030 | 0.0037 | 0.0046 | 64% |
| Ru–O | 2.024 | 1 | 0.0023 | 0.0023 | 0.0024 | 0.0028 | 0.0035 | 0.0043 | 59% |
| Ru–O | 2.025 | 1 | 0.0023 | 0.0023 | 0.0025 | 0.0028 | 0.0035 | 0.0043 | 61% |
| Ru–O | 2.026 | 1 | 0.0024 | 0.0024 | 0.0026 | 0.0030 | 0.0038 | 0.0047 | 61% |
| Ru–O | 2.027 | 1 | 0.0023 | 0.0023 | 0.0024 | 0.0027 | 0.0034 | 0.0042 | 61% |
| Ru–O | 2.029 | 1 | 0.0024 | 0.0025 | 0.0026 | 0.0030 | 0.0038 | 0.0048 | 59% |
| Ru–O | 2.029 | 1 | 0.0023 | 0.0024 | 0.0025 | 0.0029 | 0.0036 | 0.0045 | 58% |
| Ru–O | 2.031 | 1 | 0.0023 | 0.0024 | 0.0025 | 0.0029 | 0.0036 | 0.0045 | 59% |
| Ru–O | 2.034 | 1 | 0.0024 | 0.0024 | 0.0026 | 0.0030 | 0.0037 | 0.0046 | 58% |
| Ru–O | 2.047 | 1 | 0.0024 | 0.0024 | 0.0025 | 0.0029 | 0.0037 | 0.0045 | 60% |
| Ru–O | 2.051 | 1 | 0.0025 | 0.0025 | 0.0027 | 0.0031 | 0.0039 | 0.0049 | 59% |
| Ru–O | 2.051 | 1 | 0.0022 | 0.0022 | 0.0024 | 0.0027 | 0.0034 | 0.0042 | 62% |
| Ru–O | 2.053 | 1 | 0.0025 | 0.0025 | 0.0027 | 0.0031 | 0.0040 | 0.0049 | 60% |
| Ru–O | 2.055 | 1 | 0.0024 | 0.0024 | 0.0026 | 0.0030 | 0.0038 | 0.0047 | 54% |
| Ru–O | 2.059 | 1 | 0.0024 | 0.0025 | 0.0027 | 0.0031 | 0.0039 | 0.0048 | 54% |
| Ru–O | 2.063 | 1 | 0.0023 | 0.0023 | 0.0025 | 0.0029 | 0.0037 | 0.0046 | 60% |
| Ru–O | 2.065 | 1 | 0.0025 | 0.0025 | 0.0027 | 0.0032 | 0.0040 | 0.0050 | 57% |
| Ru–O | 2.067 | 1 | 0.0027 | 0.0027 | 0.0030 | 0.0036 | 0.0046 | 0.0058 | 54% |
| Ru–O | 2.069 | 1 | 0.0024 | 0.0024 | 0.0026 | 0.0030 | 0.0038 | 0.0047 | 55% |
| Ru–O | 2.070 | 1 | 0.0024 | 0.0024 | 0.0026 | 0.0030 | 0.0038 | 0.0048 | 54% |
| Ru–O | 2.075 | 1 | 0.0025 | 0.0025 | 0.0027 | 0.0031 | 0.0040 | 0.0050 | 54% |
| Ru–O | 2.076 | 1 | 0.0023 | 0.0023 | 0.0025 | 0.0029 | 0.0037 | 0.0046 | 53% |
| Ru–O | 2.077 | 1 | 0.0024 | 0.0024 | 0.0026 | 0.0031 | 0.0040 | 0.0049 | 56% |
| Ru–O | 2.081 | 1 | 0.0024 | 0.0024 | 0.0027 | 0.0031 | 0.0040 | 0.0050 | 55% |
| Ru–O | 2.087 | 1 | 0.0024 | 0.0024 | 0.0027 | 0.0031 | 0.0040 | 0.0050 | 51% |
| Ru–O | 2.094 | 1 | 0.0026 | 0.0026 | 0.0028 | 0.0033 | 0.0042 | 0.0053 | 52% |
| Ru–O | 2.108 | 1 | 0.0026 | 0.0026 | 0.0030 | 0.0035 | 0.0046 | 0.0058 | 58% |
| Ru–O | 2.113 | 1 | 0.0024 | 0.0025 | 0.0028 | 0.0034 | 0.0045 | 0.0056 | 52% |
| Ru–O | 2.115 | 1 | 0.0027 | 0.0027 | 0.0030 | 0.0036 | 0.0047 | 0.0059 | 49% |
| Ru–O | 2.125 | 1 | 0.0028 | 0.0028 | 0.0032 | 0.0038 | 0.0049 | 0.0062 | 48% |
| Ru–O | 2.130 | 1 | 0.0026 | 0.0027 | 0.0032 | 0.0039 | 0.0052 | 0.0065 | 53% |
| Ru–O | 2.135 | 1 | 0.0027 | 0.0027 | 0.0030 | 0.0036 | 0.0047 | 0.0059 | 53% |
| Ru–O | 2.138 | 1 | 0.0028 | 0.0029 | 0.0034 | 0.0042 | 0.0056 | 0.0071 | 53% |
| Ru–O | 2.164 | 1 | 0.0029 | 0.0030 | 0.0035 | 0.0043 | 0.0058 | 0.0073 | 52% |
| Ru–O | 2.185 | 1 | 0.0034 | 0.0035 | 0.0042 | 0.0052 | 0.0071 | 0.0090 | 40% |

Where a shell is narrow, a measurement sees its thermal σ² and the static variance of its lengths added together. By kind, and split at any gap of over 0.2 Å, these are:

| Pair | Contacts in the primitive cell | Mean length (Å) | Static variance (Å²) | Thermal σ² at 20 K (Å²) | At 300 K | Range of lengths (Å) | Range of σ² at 300 K |
| --- | --- | --- | --- | --- | --- | --- | --- |
| P–O | 16 | 1.537 | 0.0009 | 0.0016 | 0.0016 | 1.476 to 1.587 | 0.0013 to 0.0019 |
| Cr–O | 24 | 2.012 | 0.0098 | 0.0029 | 0.0043 | 1.872 to 2.269 | 0.0022 to 0.0115 |
| Ga–O | 19 | 1.933 | 0.0130 | 0.0026 | 0.0039 | 1.842 to 2.230 | 0.0024 to 0.0082 |
| Ru–O | 52 | 2.042 | 0.0037 | 0.0024 | 0.0030 | 1.903 to 2.185 | 0.0022 to 0.0052 |

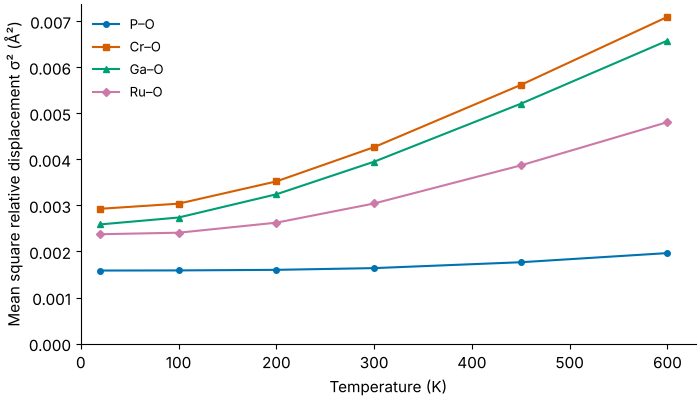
The mean σ² of each kind of near contact in F2. A stiff bond has a small value that rises slowly.

#### Pair distribution

Every pair within 13.5 Å adds a Gaussian of variance σ² at its distance. With ρᵢⱼ(r) the pairs of two elements per Å and per atom, each counted from both of its atoms, ρ the atoms per Å³ and w an element's weight, G(r) = Σ wᵢ·wⱼ·ρᵢⱼ(r)/(⟨w⟩²·r) − 4πr·ρ. Here ρ = 1/10.620. For X-rays w is taken as the atomic number, and for neutrons it is the natural element's scattering length in pymatgen's table. At 300 K, in 1/Å²:

| r (Å) | X-rays | neutrons |
| --- | --- | --- |
| 1.20 | −1.42 | −1.42 |
| 1.30 | −1.54 | −1.54 |
| 1.40 | −1.63 | −1.60 |
| 1.50 | −0.99 | 0.05 |
| 1.60 | −1.47 | −0.90 |
| 1.70 | −1.99 | −1.98 |
| 1.80 | −1.39 | −1.00 |
| 1.90 | 0.69 | 1.50 |
| 2.00 | 2.78 | 3.34 |
| 2.10 | 1.25 | 1.64 |
| 2.20 | −1.64 | −1.49 |
| 2.30 | −2.39 | −2.28 |
| 2.40 | −2.35 | −1.70 |
| 2.50 | 0.87 | 0.62 |
| 2.60 | 4.00 | 1.28 |
| 2.70 | −0.11 | −0.08 |
| 2.80 | −1.18 | −0.01 |
| 2.90 | −1.44 | −0.11 |
| 3.00 | 0.37 | 0.44 |
| 3.10 | 5.35 | 2.05 |
| 3.20 | 2.16 | 0.63 |
| 3.30 | 0.57 | −0.21 |
| 3.40 | 1.28 | 0.12 |
| 3.50 | 0.73 | 0.14 |
| 3.60 | 0.23 | −0.08 |
| 3.70 | 0.18 | −0.15 |
| 3.80 | −0.64 | −0.40 |
| 3.90 | −1.94 | −0.89 |
| 4.00 | −2.26 | −0.76 |
| 4.10 | −1.50 | −0.34 |
| 4.20 | −0.15 | −0.28 |
| 4.30 | −0.19 | 0.28 |
| 4.40 | −0.49 | 0.67 |
| 4.50 | −1.00 | 0.01 |
| 4.60 | −0.85 | −0.17 |
| 4.70 | 0.00 | 0.22 |
| 4.80 | 0.44 | 1.03 |
| 4.90 | 0.02 | 0.96 |
| 5.00 | −0.26 | 0.12 |
| 5.10 | −0.24 | 0.02 |
| 5.20 | −0.75 | −0.03 |
| 5.30 | −0.36 | −0.16 |
| 5.40 | 0.01 | −0.35 |
| 5.50 | 0.33 | −0.47 |
| 5.60 | 0.91 | −0.37 |
| 5.70 | 0.49 | −0.84 |
| 5.80 | −0.99 | −1.32 |
| 5.90 | −1.96 | −1.37 |
| 6.00 | −2.12 | −1.16 |
| 6.10 | −0.06 | 0.10 |
| 6.20 | 3.36 | 1.31 |
| 6.30 | 1.48 | 0.55 |
| 6.40 | 0.35 | 0.40 |
| 6.50 | 0.83 | 1.32 |
| 6.60 | 0.56 | 1.25 |
| 6.70 | −0.46 | 0.57 |
| 6.80 | −0.31 | 0.21 |
| 6.90 | −0.93 | −0.32 |
| 7.00 | −1.27 | −0.19 |
| 7.10 | −0.25 | 0.26 |
| 7.20 | 0.97 | 0.45 |
| 7.30 | 0.81 | 0.35 |
| 7.40 | −0.02 | 0.02 |
| 7.50 | −0.72 | −0.35 |
| 7.60 | −1.19 | −0.57 |
| 7.70 | −1.19 | −0.77 |
| 7.80 | −0.41 | −0.65 |
| 7.90 | 0.80 | −0.33 |
| 8.00 | 1.00 | −0.45 |

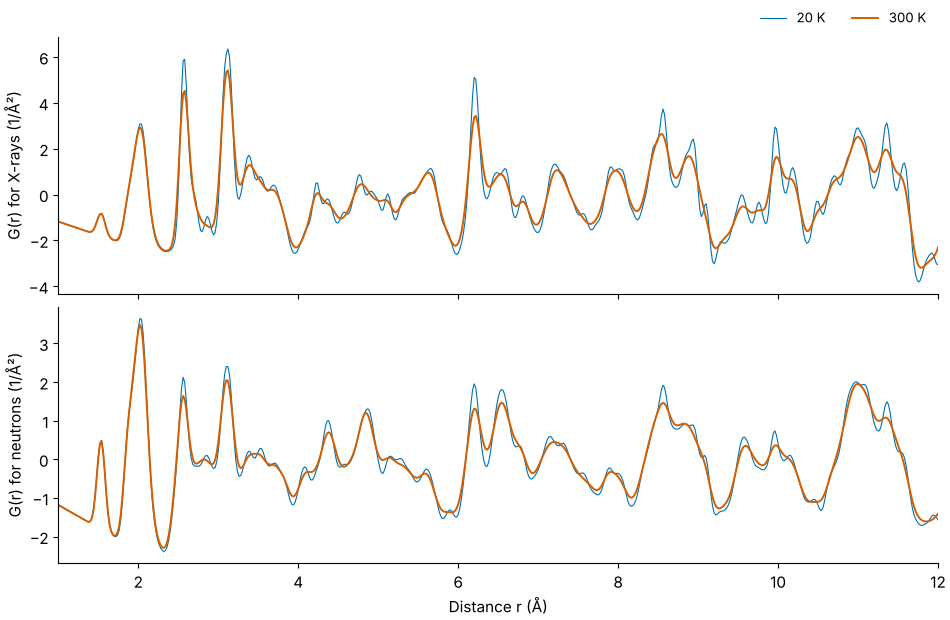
The reduced pair distribution function of F2 at 20 and 300 K, weighted for X-rays and for neutrons. The peaks' widths come from harmonic vibration alone, with no instrument's blur.

#### Kinetic energies and isotopes

An atom's kinetic energy K is half of its share of every mode's energy, and its mean force constant is its mass times its mean square angular frequency. K exceeds the classical 3kT/2 by an amount that, when hot, goes as the force constant over the mass, so among one element's sites the stiffest draws the heavy isotopes most. Modes too soft to count elsewhere are given their classical energy here. For a nominal isotope one unit heavier than the element's mean mass m, whether or not it has one, ln β = (K/kT − 3/2)/(m + 1), to first order in the mass. For the first site below at 300 K that is (61.410/25.852 − 1.5)/(16.00 + 1) = 51.50×10⁻³. Between two phases at equilibrium the difference of their 1000 ln β is the vibrational part of the fractionation, per thousand. In the heaviest elements the nucleus's size matters more.

| Element | Atoms | Nearest neighbour (Å) | K at 20 K (meV) | K at 300 K | K at 600 K | Force constant (N/m) | 1000 ln β at 300 K | At 600 K |
| --- | --- | --- | --- | --- | --- | --- | --- | --- |
| O | 1 | 1.881 | 53.024 | 61.410 | 90.066 | 330 | 51.50 | 14.23 |
| O | 1 | 1.924 | 50.709 | 59.937 | 89.249 | 308 | 48.15 | 13.30 |
| O | 1 | 1.552 | 48.357 | 60.035 | 89.727 | 327 | 48.37 | 13.85 |
| O | 1 | 1.585 | 55.356 | 64.101 | 91.977 | 386 | 57.62 | 16.41 |
| O | 1 | 1.527 | 52.808 | 63.007 | 91.690 | 384 | 55.13 | 16.08 |
| O | 1 | 1.994 | 45.610 | 55.777 | 86.695 | 238 | 38.68 | 10.40 |
| O | 1 | 1.548 | 49.589 | 60.877 | 90.286 | 343 | 50.29 | 14.48 |
| O | 1 | 1.548 | 46.842 | 59.634 | 89.641 | 327 | 47.46 | 13.75 |
| O | 1 | 1.857 | 42.716 | 54.972 | 86.418 | 233 | 36.85 | 10.08 |
| O | 1 | 1.853 | 47.578 | 57.978 | 88.097 | 277 | 43.69 | 11.99 |
| O | 1 | 1.932 | 40.788 | 53.213 | 85.297 | 202 | 32.85 | 8.81 |
| O | 1 | 1.547 | 53.016 | 62.735 | 91.295 | 370 | 54.51 | 15.63 |
| O | 1 | 1.903 | 49.376 | 58.850 | 88.559 | 289 | 45.67 | 12.52 |
| O | 1 | 1.964 | 48.531 | 57.881 | 87.921 | 271 | 43.47 | 11.79 |
| O | 1 | 1.489 | 53.570 | 64.932 | 93.396 | 441 | 59.52 | 18.02 |
| O | 1 | 1.883 | 44.627 | 55.396 | 86.501 | 233 | 37.81 | 10.18 |
| O | 1 | 1.864 | 46.122 | 56.518 | 87.172 | 251 | 40.37 | 10.94 |
| O | 1 | 1.515 | 51.837 | 63.400 | 92.162 | 401 | 56.03 | 16.62 |
| O | 1 | 1.908 | 52.253 | 60.875 | 89.754 | 322 | 50.28 | 13.88 |
| O | 1 | 1.943 | 50.294 | 59.615 | 89.048 | 303 | 47.41 | 13.08 |
| O | 1 | 1.544 | 48.300 | 60.186 | 89.874 | 332 | 48.72 | 14.01 |
| O | 1 | 1.587 | 54.202 | 63.256 | 91.446 | 371 | 55.70 | 15.80 |
| O | 1 | 1.526 | 51.515 | 62.543 | 91.487 | 380 | 54.08 | 15.85 |
| O | 1 | 1.972 | 46.457 | 56.405 | 87.061 | 248 | 40.11 | 10.81 |
| O | 1 | 1.547 | 49.304 | 61.120 | 90.502 | 350 | 50.84 | 14.73 |
| O | 1 | 1.549 | 46.247 | 59.432 | 89.544 | 325 | 47.00 | 13.64 |
| O | 1 | 1.946 | 38.971 | 52.169 | 84.737 | 187 | 30.47 | 8.17 |
| O | 1 | 1.911 | 44.201 | 55.391 | 86.545 | 235 | 37.80 | 10.23 |
| O | 1 | 1.853 | 44.187 | 55.877 | 86.887 | 245 | 38.91 | 10.62 |
| O | 1 | 1.546 | 53.954 | 63.564 | 91.823 | 385 | 56.40 | 16.23 |
| O | 1 | 1.907 | 49.671 | 59.058 | 88.684 | 293 | 46.15 | 12.66 |
| O | 1 | 1.982 | 48.002 | 57.510 | 87.711 | 266 | 42.63 | 11.55 |
| O | 1 | 1.476 | 53.946 | 65.563 | 93.955 | 460 | 60.95 | 18.66 |
| O | 1 | 1.891 | 42.102 | 53.765 | 85.589 | 209 | 34.10 | 9.14 |
| O | 1 | 1.842 | 46.167 | 56.654 | 87.269 | 254 | 40.68 | 11.05 |
| O | 1 | 1.499 | 51.858 | 63.666 | 92.486 | 413 | 56.63 | 16.99 |
| P | 1 | 1.489 | 59.169 | 68.941 | 95.701 | 971 | 36.49 | 10.98 |
| P | 1 | 1.515 | 59.500 | 69.287 | 95.750 | 967 | 36.91 | 11.01 |
| P | 1 | 1.476 | 59.627 | 69.417 | 96.043 | 992 | 37.07 | 11.18 |
| P | 1 | 1.499 | 59.677 | 69.536 | 95.960 | 981 | 37.21 | 11.13 |
| Cr | 1 | 1.924 | 28.922 | 46.571 | 81.640 | 343 | 5.69 | 1.49 |
| Cr | 1 | 1.943 | 28.842 | 46.579 | 81.647 | 343 | 5.69 | 1.49 |
| Cr | 1 | 1.906 | 27.040 | 45.942 | 81.328 | 317 | 5.23 | 1.38 |
| Cr | 1 | 1.872 | 28.167 | 46.416 | 81.592 | 340 | 5.58 | 1.47 |
| Ga | 1 | 1.864 | 20.908 | 43.496 | 80.027 | 278 | 2.58 | 0.68 |
| Ga | 1 | 1.849 | 21.478 | 44.031 | 80.338 | 314 | 2.87 | 0.76 |
| Ga | 1 | 1.842 | 20.405 | 43.423 | 80.006 | 277 | 2.54 | 0.67 |
| Ga | 1 | 1.842 | 21.200 | 43.678 | 80.132 | 290 | 2.68 | 0.70 |
| Ru | 1 | 1.903 | 23.288 | 44.387 | 80.500 | 480 | 2.13 | 0.56 |
| Ru | 1 | 2.031 | 23.701 | 44.394 | 80.484 | 477 | 2.13 | 0.55 |
| Ru | 1 | 1.970 | 22.764 | 44.182 | 80.386 | 461 | 2.05 | 0.54 |
| Ru | 1 | 1.985 | 21.801 | 43.702 | 80.120 | 417 | 1.87 | 0.49 |
| Ru | 1 | 1.958 | 20.135 | 43.095 | 79.806 | 366 | 1.64 | 0.43 |
| Ru | 1 | 2.029 | 23.580 | 44.389 | 80.483 | 476 | 2.13 | 0.55 |
| Ru | 1 | 1.907 | 24.137 | 44.698 | 80.661 | 507 | 2.24 | 0.59 |
| Ru | 1 | 2.029 | 23.083 | 44.109 | 80.332 | 451 | 2.02 | 0.53 |
| Ru | 1 | 1.979 | 22.411 | 43.961 | 80.262 | 441 | 1.96 | 0.51 |
| Ru | 1 | 2.002 | 20.968 | 43.431 | 79.977 | 394 | 1.76 | 0.46 |
| Ru | 1 | 1.954 | 21.160 | 43.500 | 80.021 | 401 | 1.79 | 0.47 |
| Ru | 1 | 2.016 | 23.153 | 44.241 | 80.406 | 464 | 2.07 | 0.54 |

### Limits

The motion is harmonic, so the peaks are symmetric. These values have no error bar of their own. The potential has no spins, so magnetic order, its heat capacity and its coupling to the lattice are left out. No separate long-range electric term is added to the phonons, so the splitting of longitudinal from transverse optical modes is missing at Γ and rough near it.
